# Simulated properties of Cs16ScGaFeCoH28, polymorph S34

The nominal charges in Cs16ScGaFeCoH28 are Cs +1, Sc +3, Ga +3, Fe +3, Co +3 and H -1. A structure search gave the polymorphs and their orderings their names. “The learned potential” is the interatomic potential of that search. Our DFT code, like VASP, is a plane-wave DFT code. These logs supplement a report on the compound, whose other calculations supply the inputs that aren't derived here.

S34, an ordered state, as relaxed in r²SCAN+rVV10 with no U, in fractional coordinates:
P1; a 8.171, b 12.319, c 13.029, α 114.3, β 96.6, γ 105.7
Cs 0.047 0.167 0.306
Cs 0.880 0.998 0.973
Cs 0.049 0.723 0.168
Cs 0.336 0.863 0.966
Cs 0.573 0.711 0.322
Cs 0.405 0.542 0.988
Cs 0.630 0.263 0.159
Cs 0.853 0.292 0.862
Cs 0.789 0.647 0.858
Cs 0.585 0.483 0.507
Cs 0.518 0.897 0.650
Cs 0.522 0.072 0.362
Cs 0.269 0.118 0.855
Cs 0.057 0.975 0.509
Cs 0.055 0.448 0.653
Cs 0.046 0.605 0.423
Sc 0.434 0.300 0.683
Ga 0.198 0.390 0.168
Fe 0.924 0.802 0.675
Co 0.702 0.867 0.153
H 0.181 0.516 0.168
H 0.284 0.425 0.299
H 0.320 0.345 0.086
H 0.300 0.834 0.408
H 0.778 0.932 0.290
H 0.891 0.900 0.138
H 0.713 0.741 0.143
H 0.689 0.995 0.159
H 0.632 0.801 0.019
H 0.506 0.825 0.164
H 0.773 0.538 0.221
H 0.828 0.340 0.405
H 0.008 0.285 0.122
H 0.276 0.091 0.141
H 0.815 0.753 0.541
H 0.735 0.757 0.702
H 0.913 0.943 0.706
H 0.076 0.570 0.916
H 0.550 0.364 0.848
H 0.674 0.351 0.657
H 0.446 0.132 0.657
H 0.312 0.237 0.516
H 0.194 0.261 0.721
H 0.432 0.474 0.716
H 0.600 0.081 0.905
H 0.032 0.851 0.805
H 0.115 0.850 0.652
H 0.934 0.665 0.652
Cs has 4 to 9 H at 2.80–3.48 Å (uncounted ones from 3.39); Sc has 6 H at 1.98–2.05 Å; Ga has 4 H at 1.58–1.59 Å; Fe has 6 H at 1.59–1.64 Å; Co has 6 H at 1.53–1.59 Å.
By those neighbours, the Cs polyhedra share corners, edges and faces with one another and form a three-dimensional network; no two Sc share an anion; no two Ga share an anion; no two Fe share an anion; no two Co share an anion. All the bonds between cations and anions together form a three-dimensional network.

A calculation below may use another cell or other axes, or relax the structure again.

## Magnetism of Cs16ScGaFeCoH28, polymorph S34

These runs look for the magnetic ground state. They fix a Hubbard U, try several fillings of the open shells, and go on to compare spin orders where there are any to compare.

Starting structure, polymorph S34, as r²SCAN+rVV10 relaxed it
atoms  volume (Å³ an atom)
48     23.166

Our DFT code, linear response in r²SCAN+U, polymorph S34, in a first state, with U in = Co 4.0 eV, Fe 4.0 eV, cell repeated 1×1×1
Crystal: 48 atoms, lattice volume = 1111.971 Å³
Fe (atom 29 and its equivalents): n₀ = 6.0599, χ₀ = -0.1490 eV⁻¹, χ = -0.0902 eV⁻¹, U = 4.373 eV
Co (atom 30 and its equivalents): n₀ = 7.9041, χ₀ = -0.3286 eV⁻¹, χ = -0.1053 eV⁻¹, U = 6.457 eV

Our DFT code, linear response in r²SCAN+U, polymorph S34, in the lowest state of an earlier search, with U in = Co 6.46 eV, Fe 4.37 eV, cell repeated 1×1×1
Crystal: 48 atoms, lattice volume = 1111.971 Å³
Fe (atom 29 and its equivalents): n₀ = 6.7812, χ₀ = -0.3126 eV⁻¹, χ = -0.1098 eV⁻¹, U = 5.911 eV
Co (atom 30 and its equivalents): n₀ = 7.8830, χ₀ = -0.3156 eV⁻¹, χ = -0.1051 eV⁻¹, U = 6.347 eV

Our DFT code, linear response in r²SCAN+U, polymorph S34, in the lowest state of the search below, with U in = Co 6.35 eV, Fe 5.91 eV, cell repeated 1×1×1
Crystal: 48 atoms, lattice volume = 1111.971 Å³
Fe (atom 29 and its equivalents): n₀ = 6.7631, χ₀ = -0.2778 eV⁻¹, χ = -0.1045 eV⁻¹, U = 5.969 eV
Co (atom 30 and its equivalents): n₀ = 7.8847, χ₀ = -0.3194 eV⁻¹, χ = -0.1056 eV⁻¹, U = 6.339 eV

U by element, polymorph S34. The U used comes from the state before the last search, as the mean over that element's sites, and the last column is how far it moves when recalculated in that search's lowest state
element  U used (eV)  from             change (eV)
Co       6.35         linear response  -0.01
Fe       5.91         linear response  0.06

Occupation-matrix control in r²SCAN+U, polymorph S34, Fe with 5 electrons: 5 of 5 starts converged (the shell has 1 high-spin filling), and the lowest 5 are listed
start                        above lowest (eV an ion)  gap (eV)  moments (μB)
↑ xz yz xy, ↓ xz xy          0.0000                    2.69      Fe +1.21 Co +0.01
↑ xz yz xy, ↓ yz xy          0.0000                    2.69      Fe +1.21 Co +0.00
↑ xz yz x2-y2 xy, ↓ xz       0.2743                    0.42      Fe +2.31 Co +0.11
↑ xz yz x2-y2 xy, ↓ xy       0.3779                    0.18      Fe +2.31 Co +0.12
↑ z2 xz yz x2-y2 xy, ↓ none  0.6932                    1.20      Fe +3.04 Co +0.11

Occupation-matrix control in r²SCAN+U, polymorph S34, Co with 6 electrons: 9 of 9 starts converged (the shell has 5 high-spin fillings), and the lowest 9 are listed
start                         above lowest (eV an ion)  gap (eV)  moments (μB)
↑ xz yz xy, ↓ xz yz xy        0.0000                    2.69      Fe +1.20 Co -0.00
↑ xz yz x2-y2 xy, ↓ xz xy     0.8695                    0.32      Fe +1.22 Co +1.45
↑ xz yz x2-y2 xy, ↓ yz xy     0.8942                    0.19      Fe +1.21 Co +1.45
↑ yz x2-y2 xy, ↓ yz x2-y2 xy  0.8943                    0.18      Fe +1.21 Co +1.45
↑ z2 xz yz x2-y2 xy, ↓ x2-y2  1.9352                    0.90      Fe +1.21 Co +2.13
↑ z2 xz yz x2-y2 xy, ↓ z2     2.0432                    1.00      Fe +1.21 Co +2.17
↑ z2 xz yz x2-y2 xy, ↓ yz     2.0433                    0.91      Fe +1.21 Co +2.17
↑ z2 xz yz x2-y2 xy, ↓ xy     2.0435                    1.00      Fe +1.21 Co +2.17
↑ z2 xz yz x2-y2 xy, ↓ xz     2.0547                    0.82      Fe +1.21 Co +2.17

U-ramping in r²SCAN+U, polymorph S34
share of U  E (eV)         gap (eV)
0           -106981.73037  1.267
0.1         -106981.032    1.472
0.2         -106980.34103  1.683
0.4         -106978.97921  2.116
0.6         -106977.64251  2.515
0.8         -106976.33293  2.697
1           -106975.05892  2.69

The routes to the ground state at that U, polymorph S34. Each is named for its start, which the run is free to leave. The fillings tried have the nominal charge's count of electrons, or one within an electron of it. Where none of them beat the state that the search began with, an element's lowest filling is that state's
route                          E (eV)         gap (eV)  moments (μB)
lowest of all                  -106975.05892  2.69      Fe +1.20 Co -0.00
each element's lowest filling  -106975.05892  2.688     Fe +1.21 Co -0.00
Our code's search              -106975.05892  2.689     Fe +1.21 Co -0.00
U-ramping                      -106975.05892  2.69      Fe +1.20 Co -0.00

Unlike fillings after relaxation of the cell and atoms in r²SCAN+U+D4, polymorph S34. The spin orders are calculated on filling 2
state      atoms  volume (Å³ an atom)  space group  E (eV)         gap (eV)  moments (μB)
filling 1  48     23.707               P1           -106977.32533  2.668     Fe +1.33 Co -0.01
filling 2  48     23.953               P1           -106977.60257  1.173     Fe +2.68 Co +0.01
filling 3  48     24.027               P1           -106976.92826  1.027     Fe +1.33 Co +1.76

The same in HSE06+D4, polymorph S34
state      E (eV)         gap (eV)  moments (μB)
filling 2  -106793.71673  2.115     Fe +2.42 Co -0.00
filling 1  -106794.14413  2.986     Fe +0.95 Co -0.00
filling 3  -106792.88945  1.891     Fe +0.95 Co +1.55

The primitive cell to which the supercells and wavevectors below refer, and its spins, polymorph S34
a =   8.2680  -0.0059   0.0117  (Å; length 8.268)
b =  -3.3865  12.0133  -0.0009  (Å; length 12.482)
c =  -1.5242  -6.0416  11.5737  (Å; length 13.144)
element  fractional position   moment (μB)
Fe       0.9248 0.8080 0.6782  +2.68

Collinear spin orders in r²SCAN+U, polymorph S34: the lowest 7 of 7, each against parallel spins in its own supercell (rows of the matrix on the primitive cell)
supercell    spins  above parallel (meV a primitive cell)  gap (eV)
100/010/002  ud     -0.006                                 1.18
100/011/002  ud     0.008                                  1.18
100/020/001  ud     0.012                                  1.18
200/010/001  ud     0.670                                  1.22
101/010/002  ud     0.673                                  1.22
110/020/001  ud     0.684                                  1.22
101/011/002  ud     0.685                                  1.22

The order that is called the lowest from here on, polymorph S34
uu in 100/010/002
It lies 0.006 meV a primitive cell above ud in 100/010/002, and is taken because a near-tie goes to the earlier supercell in a fixed list, and to parallel spins.

Heisenberg fit, E = −Σ J s·s′ over pairs of unit spins within 13.23 Å, polymorph S34: 7 orders, rms energy 0.513 meV, rms miss of an order that is left out 0.005 meV
pair   distance (Å)  pairs a cell  J (meV)  error (meV)
Fe–Fe  8.27–8.27     1             0.337    0.001
Fe–Fe  12.48–12.48   1             0.006    0.001
Fe–Fe  12.96–12.96   1             -0.001   0.001
Fe–Fe  13.14–13.14   1             -0.001   0.001

Our DFT code, HSE06, polymorph S34, the lowest order, run in supercell 100/010/002
Crystal: 96 atoms, lattice volume = 2299.509 Å³
Magnetization: 6.0000 μB (232.0000 up, 226.0000 down)
Absolute magnetization: 7.2332 μB (∫|ρ↑−ρ↓|, with the PAW one-centre terms)
E sigma→0 (E₀):  -213576.867086 eV

Our DFT code, HSE06, polymorph S34, a rival (ud in 100/010/002), run in supercell 100/010/002
Crystal: 96 atoms, lattice volume = 2299.509 Å³
Magnetization: 0.0000 μB (229.0000 up, 229.0000 down)
Absolute magnetization: 7.2331 μB (∫|ρ↑−ρ↓|, with the PAW one-centre terms)
E sigma→0 (E₀):  -213576.867087 eV

That rival above the lowest order, polymorph S34. It is the closest among the orders that fit one supercell with the lowest, kept their moments before the hybrid and differ from it in the fitted pairs' alignments. The hybrid's difference is rounded to a hundredth of a meV
functional  meV a primitive cell
r²SCAN+U    -0.006
HSE06       -0.000

Classical Monte Carlo on the fitted couplings, without anisotropy, polymorph S34. The order parameter m is the root of the spins' share in their strongest wavevector, and the other columns are the largest cell's. χ is from the net moment's mean square with nothing subtracted, so in a cell with a net moment it grows with the cell
T (K)  m, 480 spins  m, 1400 spins  m, 4480 spins  C (k_B a spin)  χ (μB/T a spin)  net moment / saturation  wavevector
0.101  0.827         0.864          0.870          1.13            63.7             0.027                    0 0 0.5
0.134  0.808         0.830          0.837          0.96            60.6             0.031                    0 0 0.5
0.177  0.706         0.726          0.777          1.00            68               0.038                    0 0 0.5
0.235  0.522         0.586          0.685          1.28            71.8             0.043                    0 0 0.5
0.312  0.424         0.504          0.475          1.06            81.9             0.055                    0 0 0.5
0.415  0.352         0.297          0.249          0.95            52.2             0.051                    0 0 0.429
0.55   0.315         0.241          0.177          0.90            44.9             0.053                    0 0 0.429
0.73   0.290         0.198          0.130          0.99            27.9             0.049                    0 0.062 0.5

Peaks in that Monte Carlo, polymorph S34
spins  peak of m's variance (K)  maximum of smoothed C (K)  its height (k_B a spin)
480    0.31                      0.143                      1.13
1400   0.22                      0.415                      1.18
4480   0.32                      0.235                      1.18
peak of m's variance for 8 sets of couplings drawn from the fit's errors, each cooled through half as many temperatures, 480 spins (K): 0.19, 0.08, 0.33, 0.26, 0.29, 0.17, 0.34, 0.35
their standard deviation (K): 0.1
m at the lowest temperature (0.0533 K), from the smallest cell to the largest: 0.924, 0.932, 0.928
the largest cell's strongest wavevector at the 26 temperatures below the peak: 0 0 0.5 at 26
its highest m there: 0.935

The lowest order after its own relaxation in r²SCAN+U+D4, polymorph S34. A supercell has its own k-mesh, so this energy doesn't compare with the primitive cell's
state         atoms  volume (Å³ an atom)  space group  E (eV)        gap (eV)  moments (μB)
lowest order  96     23.953               P1           -213955.2049  1.173     Fe +2.68,+2.68 Co +0.01,+0.01



Our DFT code, the lowest of the runs with spin–orbit coupling, polymorph S34. Fully relativistic potentials give this energy a zero of its own.
r²SCAN+U gives a shell that isn't half full too little orbital moment, in an f shell by several times, so its orbital and total moments here are unreliable
Magnetization: |M| = 9.9933 μB,  M = (-4.9270, -5.2840, +6.9044) μB
E sigma→0 (E₀):  -213527.897345 eV
--- Hubbard shell moments (per corrected site; Tr N in electrons; μ in μ_B) ---
  shell 0 (Fe): Tr N=5.9798  μ_S=(-1.9514, -2.0931, +2.7347)  μ_L=(-0.0102, -0.0117, +0.0142)  μ=(-1.9615, -2.1048, +2.7489)
  shell 1 (Co): Tr N=7.8658  μ_S=(+0.0120, +0.0130, -0.0170)  μ_L=(+0.0005, +0.0006, -0.0009)  μ=(+0.0126, +0.0136, -0.0179)
  shell 2 (Fe): Tr N=5.9798  μ_S=(-1.9514, -2.0931, +2.7347)  μ_L=(-0.0102, -0.0117, +0.0142)  μ=(-1.9615, -2.1048, +2.7489)
  shell 3 (Co): Tr N=7.8658  μ_S=(+0.0120, +0.0130, -0.0170)  μ_L=(+0.0005, +0.0006, -0.0009)  μ=(+0.0126, +0.0136, -0.0179)

Our DFT code, high-frequency dielectric response in HSE06, polymorph S34
The run left the spins that it started with, so it sets no share of exact exchange, and the final method is HSE06+D4.

On the structure relaxed in HSE06+D4, polymorph S34 (96 atoms, P1, 23.495 Å³ an atom). The gaps are between the points of a coarse k-mesh, and so are upper limits
method and order        E (eV)         gap (eV)  net moment (μB)  moments (μB)
HSE06+D4, lowest order  -213587.56751  2.039     6.0              Fe +2.33,+2.33 Co -0.00,-0.00

The lowest order's own cell after that relaxation, and its moments over 0.3 μB, polymorph S34
a =   8.2029   0.0054   0.0032  (Å; length 8.203)
b =  -3.3435  11.9240  -0.0048  (Å; length 12.384)
c =   1.7950  -0.0870  23.0561  (Å; length 23.126)
element  fractional position   moment (μB)
Fe       0.5857 0.4696 0.3392  +2.33
Fe       0.0857 0.9696 0.8392  +2.33

### Limits

An order is the lowest only among the collinear ones that were tried, and on the one state of the open shells that they started from. Any temperature is for classical spins with fitted couplings. For an open f shell that isn't half filled, those leave out the shell's large anisotropy, and the temperature is no prediction.

## Thermal expansion and heat capacity of polymorph S34

The phonons here are calculated in the learned interatomic potential that was used for the structure search.

A harmonic crystal doesn't expand. A real one does because its frequencies change with strain, so that straining it can lower the phonons' free energy at the cost of some elastic energy. Two routes are taken. The first expands to first order about the static structure, which gives every direction. The second finds the least of the free energy over several volumes, which also gives the bulk modulus against temperature, but it keeps the static shape of the cell at each volume. Neither includes the change of frequency that the phonons' own amplitudes bring.

### Polymorph S34

The structure (P1, 48 atoms) was taken from DFT and relaxed again in the learned potential, since phonons need a structure at rest in the forces that are used. Its volume went from 23.166 to 23.061 Å³ per atom, a change of −0.5%, and the furthest that an atom moved within the cell was 0.059 Å. The conventional cell is then a = 8.155, b = 12.299 and c = 13.016 Å, with α = 114.2°, β = 96.8° and γ = 105.7°.

The force constants come from moving each of the 48 atoms of the primitive cell by ±0.02 Å along three axes, in a supercell of 288 atoms whose shortest repeat is 18.3 Å. On a mesh of 8×6×6 wave vectors, which avoids Γ, the frequencies reach 56.14 THz and average 15.57 THz. The lowest is 0.11 THz, so none is imaginary.

The mesh's modes are spread as follows, per atom of the crystal. Each mode is divided among the elements by their shares of its kinetic energy.

| Frequency (THz) | All | H | Sc | Fe | Co | Ga | Cs |
| --- | --- | --- | --- | --- | --- | --- | --- |
| 0.00 to 1.87 | 0.7536 | 0.0048 | 0.0047 | 0.0053 | 0.0065 | 0.0127 | 0.7197 |
| 1.87 to 3.74 | 0.3436 | 0.0059 | 0.0128 | 0.0159 | 0.0025 | 0.0465 | 0.2599 |
| 3.74 to 5.61 | 0.1528 | 0.0109 | 0.0391 | 0.0365 | 0.0486 | 0.0001 | 0.0175 |
| 5.61 to 7.49 | 0.0477 | 0.0466 | 0.0001 | 0.0001 | 0.0001 | 0.0002 | 0.0006 |
| 7.49 to 9.36 | 0.0356 | 0.0348 | 0.0002 | 0.0001 | 0.0002 | 0.0000 | 0.0003 |
| 9.36 to 11.23 | 0.0880 | 0.0870 | 0.0005 | 0.0001 | 0.0000 | 0.0000 | 0.0003 |
| 11.23 to 13.10 | 0.0900 | 0.0891 | 0.0002 | 0.0002 | 0.0001 | 0.0000 | 0.0004 |
| 13.10 to 14.97 | 0.1137 | 0.1127 | 0.0003 | 0.0001 | 0.0003 | 0.0000 | 0.0003 |
| 14.97 to 16.84 | 0.1538 | 0.1524 | 0.0009 | 0.0001 | 0.0001 | 0.0000 | 0.0003 |
| 16.84 to 18.72 | 0.1343 | 0.1326 | 0.0008 | 0.0005 | 0.0001 | 0.0000 | 0.0002 |
| 18.72 to 20.59 | 0.0952 | 0.0942 | 0.0004 | 0.0003 | 0.0001 | 0.0001 | 0.0001 |
| 20.59 to 22.46 | 0.0952 | 0.0936 | 0.0000 | 0.0006 | 0.0000 | 0.0009 | 0.0001 |
| 22.46 to 24.33 | 0.2277 | 0.2251 | 0.0001 | 0.0005 | 0.0009 | 0.0010 | 0.0001 |
| 24.33 to 26.20 | 0.1272 | 0.1264 | 0.0000 | 0.0001 | 0.0006 | 0.0001 | 0.0001 |
| 26.20 to 28.07 | 0.0417 | 0.0415 | 0.0000 | 0.0000 | 0.0001 | 0.0000 | 0.0000 |
| 28.07 to 29.94 | 0.0417 | 0.0416 | 0.0000 | 0.0000 | 0.0000 | 0.0000 | 0.0000 |
| 29.94 to 31.82 | 0.0208 | 0.0203 | 0.0005 | 0.0000 | 0.0000 | 0.0000 | 0.0000 |
| 31.82 to 33.69 | 0.0208 | 0.0202 | 0.0006 | 0.0000 | 0.0000 | 0.0000 | 0.0000 |
| 33.69 to 35.56 | 0.0088 | 0.0086 | 0.0003 | 0.0000 | 0.0000 | 0.0000 | 0.0000 |
| 35.56 to 37.43 | 0.0537 | 0.0529 | 0.0007 | 0.0000 | 0.0000 | 0.0000 | 0.0000 |
| 39.30 to 41.17 | 0.0260 | 0.0258 | 0.0000 | 0.0002 | 0.0000 | 0.0000 | 0.0000 |
| 41.17 to 43.04 | 0.0767 | 0.0739 | 0.0000 | 0.0014 | 0.0013 | 0.0000 | 0.0000 |
| 43.04 to 44.92 | 0.0431 | 0.0418 | 0.0000 | 0.0005 | 0.0007 | 0.0000 | 0.0000 |
| 46.79 to 48.66 | 0.0417 | 0.0416 | 0.0000 | 0.0000 | 0.0000 | 0.0000 | 0.0000 |
| 48.66 to 50.53 | 0.0208 | 0.0208 | 0.0000 | 0.0001 | 0.0000 | 0.0000 | 0.0000 |
| 50.53 to 52.40 | 0.0417 | 0.0415 | 0.0000 | 0.0000 | 0.0001 | 0.0000 | 0.0000 |
| 52.40 to 54.27 | 0.0625 | 0.0618 | 0.0000 | 0.0000 | 0.0001 | 0.0005 | 0.0000 |
| 54.27 to 56.15 | 0.0417 | 0.0414 | 0.0000 | 0.0000 | 0.0000 | 0.0003 | 0.0000 |

#### Heat capacity and entropy

With x = hν/kT, a mode adds k·x²eˣ/(eˣ − 1)² to the heat capacity, k[x/(eˣ − 1) − ln(1 − e⁻ˣ)] to the entropy, and hν/2 + kT ln(1 − e⁻ˣ) to the free energy. These are averaged over the mesh, and given per atom. The mean square frequency is 477.41 THz², which corresponds to a Debye temperature of (h/k)·√(5⟨ν²⟩/3) = 1354 K.

| T (K) | Free energy (meV) | Energy (meV) | Entropy (k) | Cv (k) | Cv (J/(g K)) |
| --- | --- | --- | --- | --- | --- |
| 0 | 96.59 | 96.59 | 0.0000 | 0.0000 | 0.0000 |
| 30 | 96.17 | 97.35 | 0.4579 | 0.6756 | 0.1131 |
| 40 | 95.68 | 98.00 | 0.6756 | 0.8348 | 0.1397 |
| 50 | 95.01 | 98.77 | 0.8742 | 0.9434 | 0.1579 |
| 75 | 92.66 | 101.00 | 1.2915 | 1.1091 | 0.1857 |
| 100 | 89.50 | 103.51 | 1.6261 | 1.2183 | 0.2039 |
| 125 | 85.69 | 106.24 | 1.9084 | 1.3150 | 0.2201 |
| 150 | 81.30 | 109.18 | 2.1566 | 1.4107 | 0.2361 |
| 200 | 71.05 | 115.67 | 2.5887 | 1.6010 | 0.2680 |
| 250 | 59.07 | 122.96 | 2.9653 | 1.7781 | 0.2976 |
| 300 | 45.56 | 130.96 | 3.3036 | 1.9337 | 0.3237 |
| 350 | 30.65 | 139.59 | 3.6120 | 2.0673 | 0.3461 |
| 400 | 14.47 | 148.75 | 3.8957 | 2.1813 | 0.3651 |
| 450 | −2.89 | 158.36 | 4.1584 | 2.2786 | 0.3814 |
| 500 | −21.34 | 168.36 | 4.4028 | 2.3618 | 0.3954 |
| 600 | −61.23 | 189.32 | 4.8458 | 2.4945 | 0.4176 |
| 700 | −104.71 | 211.26 | 5.2381 | 2.5932 | 0.4341 |
| 800 | −151.39 | 233.94 | 5.5895 | 2.6677 | 0.4465 |
| 900 | −200.95 | 257.18 | 5.9071 | 2.7246 | 0.4561 |
| 1000 | −253.12 | 280.86 | 6.1966 | 2.7687 | 0.4635 |

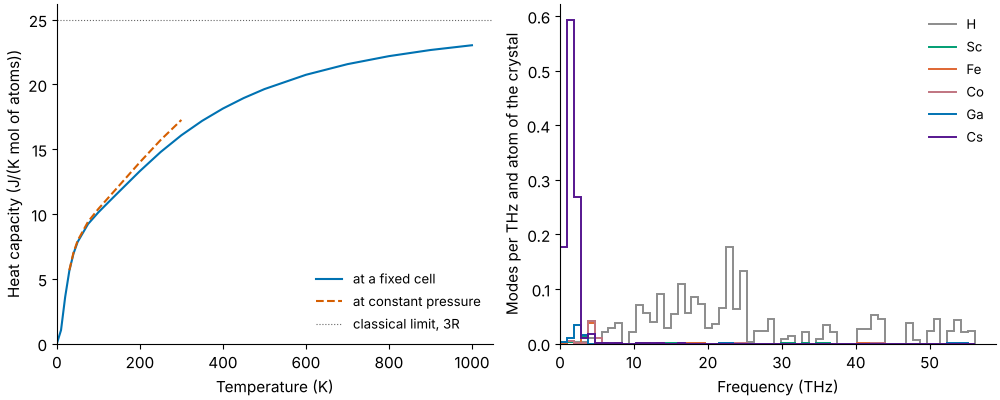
The lattice's heat capacity in S34 (left), and the density of the phonons from which it comes, divided among the elements by their shares of each mode's kinetic energy (right). The curve at constant pressure ends before the strain from warming passes 1.7% in the mean or 3% in one direction.

#### Stiffness

The cell was strained by ±0.6% in each of the six Voigt directions, with shears as engineering strains, and its atoms were relaxed each time. x, y and z are the Cartesian axes in which the conventional cell's unit vectors are a = (1.000, 0.000, −0.001), b = (−0.271, 0.963, 0.000), c = (−0.118, −0.458, 0.881). Stresses are in GPa, and positive in tension.

| Strain | xx | yy | zz | yz | xz | xy | Energy (meV/atom) | Largest shift (Å) |
| --- | --- | --- | --- | --- | --- | --- | --- | --- |
| +xx | 0.108 | 0.048 | 0.050 | 0.002 | 0.007 | −0.007 | 0.047 | 0.056 |
| −xx | −0.116 | −0.052 | −0.051 | −0.001 | −0.007 | 0.006 | 0.049 | 0.038 |
| +yy | 0.048 | 0.123 | 0.049 | −0.002 | 0.001 | 0.009 | 0.053 | 0.044 |
| −yy | −0.052 | −0.126 | −0.050 | 0.003 | −0.002 | −0.010 | 0.054 | 0.035 |
| +zz | 0.047 | 0.047 | 0.108 | 0.006 | 0.000 | −0.002 | 0.047 | 0.031 |
| −zz | −0.055 | −0.052 | −0.115 | −0.005 | −0.001 | 0.002 | 0.049 | 0.053 |
| +yz | 0.001 | −0.003 | 0.006 | 0.034 | 0.001 | 0.001 | 0.015 | 0.017 |
| −yz | −0.002 | 0.002 | −0.006 | −0.034 | −0.001 | −0.001 | 0.014 | 0.016 |
| +xz | 0.006 | 0.001 | 0.000 | 0.001 | 0.025 | −0.003 | 0.011 | 0.039 |
| −xz | −0.007 | −0.001 | −0.001 | −0.001 | −0.026 | 0.003 | 0.011 | 0.038 |
| +xy | −0.007 | 0.009 | −0.003 | 0.001 | −0.003 | 0.041 | 0.018 | 0.022 |
| −xy | 0.006 | −0.010 | 0.002 | −0.001 | 0.003 | −0.041 | 0.017 | 0.020 |

Each column of the stiffness is the difference between two such stresses over 0.012. So C₁₁ = (0.108 − (−0.116))/0.012 = 18.7 GPa. Making the matrix symmetric and giving it the relaxed structure's symmetry changes no entry by more than 0.1 GPa.

| C (GPa) | xx | yy | zz | yz | xz | xy |
| --- | --- | --- | --- | --- | --- | --- |
| xx | 18.7 | 8.3 | 8.4 | 0.3 | 1.1 | −1.1 |
| yy | 8.3 | 20.7 | 8.2 | −0.4 | 0.2 | 1.6 |
| zz | 8.4 | 8.2 | 18.6 | 1.0 | 0.1 | −0.4 |
| yz | 0.3 | −0.4 | 1.0 | 5.7 | 0.2 | 0.1 |
| xz | 1.1 | 0.2 | 0.1 | 0.2 | 4.2 | −0.5 |
| xy | −1.1 | 1.6 | −0.4 | 0.1 | −0.5 | 6.9 |

Its least eigenvalue is 4.0 GPa, so it resists every strain. Its inverse is the compliance S, and one over the sum of S's upper left nine entries is the static bulk modulus under even pressure, 11.9 GPa.

#### Grüneisen parameters

The force constants were calculated again in each of the twelve strained cells. A mode with eigenvector e and angular frequency ω then has γᵢ = −⟨e|∂D/∂εᵢ|e⟩/(2ω²) = −∂ln ω/∂εᵢ, where D is the dynamical matrix, and its volume parameter is the mean of γ along x, y and z. The optical modes at Γ are these. Modes within 0.005 THz share their mean. No separate long-range electric term is added to the phonons, so the splitting of longitudinal from transverse optical modes is missing at Γ and rough near it.

| Mode | THz | Mostly | γ xx | γ yy | γ zz | γ volume |
| --- | --- | --- | --- | --- | --- | --- |
| 4 | 0.39 | Cs 98% | 26.04 | 21.46 | −32.44 | 5.02 |
| 5 | 0.59 | Cs 95% | −2.00 | 1.30 | −4.03 | −1.58 |
| 6 | 0.78 | Cs 98% | 0.42 | −0.72 | 1.03 | 0.24 |
| 7 | 0.84 | Cs 93% | 0.90 | 1.51 | 0.66 | 1.02 |
| 8 | 0.91 | Cs 97% | 0.11 | 0.31 | 0.26 | 0.23 |
| 9 | 0.97 | Cs 95% | 1.13 | 1.05 | 1.59 | 1.26 |
| 10 | 1.00 | Cs 95% | 2.03 | 2.30 | 0.14 | 1.49 |
| 11 | 1.03 | Cs 97% | 1.00 | 3.23 | 1.71 | 1.98 |
| 12 | 1.08 | Cs 95% | 0.87 | 1.20 | 0.49 | 0.85 |
| 13 | 1.10 | Cs 93% | 1.22 | 1.75 | 1.27 | 1.42 |
| 14 | 1.11 | Cs 97% | 1.20 | 1.69 | 1.74 | 1.54 |
| 15 | 1.16 | Cs 96% | 0.77 | 2.01 | 1.35 | 1.38 |
| 16 | 1.19 | Cs 96% | 1.59 | 1.12 | 1.34 | 1.35 |
| 17 | 1.23 | Cs 95% | 0.50 | 1.78 | 0.43 | 0.90 |
| 18 | 1.27 | Cs 96% | 0.82 | 1.42 | 0.49 | 0.91 |
| 19 | 1.29 | Cs 97% | 0.54 | 0.58 | 1.49 | 0.87 |
| 20 | 1.36 | Cs 96% | 1.53 | 2.58 | 1.18 | 1.76 |
| 21 | 1.38 | Cs 96% | 1.64 | 1.46 | 0.78 | 1.30 |
| 22 | 1.38 | Cs 96% | 1.04 | 1.73 | 1.69 | 1.49 |
| 23 | 1.43 | Cs 96% | 1.26 | 1.41 | 1.40 | 1.36 |
| 24 | 1.46 | Cs 94% | 1.44 | 1.05 | 1.06 | 1.18 |
| 25 | 1.49 | Cs 97% | 0.76 | 0.99 | 1.21 | 0.99 |
| 26 | 1.52 | Cs 99% | 0.72 | 1.49 | 1.50 | 1.24 |
| 27 | 1.58 | Cs 96% | 1.24 | 0.96 | 1.09 | 1.09 |
| 28 | 1.63 | Cs 98% | 1.14 | 1.22 | 1.19 | 1.19 |
| 29 | 1.64 | Cs 94% | 1.08 | 1.37 | 1.04 | 1.16 |
| 30 | 1.67 | Cs 95% | 1.10 | 0.94 | 1.33 | 1.12 |
| 31 | 1.69 | Cs 98% | 0.96 | 1.22 | 1.44 | 1.21 |
| 32 | 1.71 | Cs 94% | 0.72 | 1.01 | 1.30 | 1.01 |
| 33 | 1.78 | Cs 96% | 1.17 | 1.82 | 1.52 | 1.50 |
| 34 | 1.80 | Cs 94% | 1.25 | 1.54 | 1.25 | 1.35 |
| 35 | 1.83 | Cs 93% | 0.98 | 0.87 | 1.38 | 1.08 |
| 36 | 1.83 | Cs 97% | 0.98 | 0.87 | 1.38 | 1.08 |
| 37 | 1.89 | Cs 96% | 0.90 | 1.18 | 1.04 | 1.04 |
| 38 | 1.91 | Cs 95% | 1.34 | 1.38 | 1.02 | 1.25 |
| 39 | 1.93 | Cs 94% | 0.96 | 0.35 | 1.75 | 1.02 |
| 40 | 1.96 | Cs 97% | 1.29 | 0.96 | 1.34 | 1.19 |
| 41 | 2.04 | Cs 99% | 1.34 | 1.22 | 1.46 | 1.34 |
| 42 | 2.06 | Cs 95% | 1.20 | 1.04 | 2.17 | 1.47 |
| 43 | 2.08 | Cs 97% | 1.34 | 0.87 | 1.15 | 1.12 |
| 44 | 2.16 | Cs 97% | 0.85 | 1.78 | 0.94 | 1.19 |
| 45 | 2.20 | Cs 95% | 1.17 | 1.11 | 0.93 | 1.07 |
| 46 | 2.25 | Cs 92% | 1.20 | 1.10 | 1.46 | 1.25 |
| 47 | 2.30 | Cs 93% | 0.93 | 1.55 | 1.36 | 1.28 |
| 48 | 2.34 | Ga 52% | 4.01 | 2.27 | 1.72 | 2.67 |
| 49 | 2.44 | Cs 95% | 1.08 | 0.94 | 1.53 | 1.18 |
| 50 | 2.54 | Ga 58% | 1.87 | 2.52 | 2.13 | 2.17 |
| 51 | 2.85 | Ga 73% | 2.42 | 3.42 | 1.60 | 2.48 |
| 52 | 3.48 | Fe 82% | 1.66 | 0.86 | 1.43 | 1.32 |
| 53 | 3.65 | Sc 71% | 0.95 | 1.55 | 2.75 | 1.75 |
| 54 | 3.83 | Co 69% | 1.57 | 1.40 | 1.15 | 1.38 |
| 55 | 3.92 | Fe 39% | 0.79 | 3.02 | 0.46 | 1.43 |
| 56 | 4.00 | Fe 50% | 1.74 | 1.33 | 1.83 | 1.63 |
| 57 | 4.21 | Co 38% | 1.38 | 1.62 | 1.05 | 1.35 |
| 58 | 4.38 | Sc 57% | 0.87 | 1.66 | 0.40 | 0.98 |
| 59 | 4.51 | Sc 46% | 0.84 | 1.13 | 0.69 | 0.89 |
| 60 | 4.66 | Co 76% | 0.79 | 1.29 | 0.61 | 0.90 |
| 61 | 6.45 | H 97% | 1.83 | 2.35 | 1.50 | 1.89 |
| 62 | 7.01 | H 98% | 2.16 | 2.99 | 0.54 | 1.90 |
| 63 | 7.47 | H 99% | −0.03 | 5.90 | 1.76 | 2.55 |
| 64 | 8.27 | H 97% | 3.02 | 2.48 | −0.50 | 1.66 |
| 65 | 9.80 | H 99% | 2.58 | 2.60 | 1.12 | 2.10 |
| 66 | 10.72 | H 99% | 0.62 | 1.57 | 0.87 | 1.02 |
| 67 | 10.85 | H 99% | −0.12 | 3.13 | 0.57 | 1.19 |
| 68 | 10.97 | H 98% | −0.20 | 1.59 | 1.82 | 1.07 |
| 69 | 11.18 | H 99% | −0.94 | 2.31 | 0.36 | 0.58 |
| 70 | 11.67 | H 99% | 0.47 | 1.38 | 0.85 | 0.90 |
| 71 | 11.72 | H 99% | 0.21 | 1.24 | 0.97 | 0.81 |
| 72 | 12.25 | H 99% | 1.24 | 0.88 | −0.25 | 0.62 |
| 73 | 12.76 | H 99% | 0.21 | 2.30 | −0.09 | 0.81 |
| 74 | 13.43 | H 100% | 0.42 | 2.13 | 0.05 | 0.86 |
| 75 | 13.58 | H 100% | 0.70 | 0.67 | 0.77 | 0.71 |
| 76 | 13.82 | H 98% | 0.56 | 1.03 | 1.18 | 0.92 |
| 77 | 13.97 | H 99% | −0.05 | 0.96 | 1.20 | 0.70 |
| 78 | 14.71 | H 99% | 0.47 | 2.16 | 0.36 | 1.00 |
| 79 | 15.19 | H 97% | 0.62 | 1.45 | 0.37 | 0.81 |
| 80 | 15.61 | H 99% | 0.79 | −0.04 | 2.90 | 1.22 |
| 81 | 16.05 | H 99% | 0.22 | 0.55 | 1.24 | 0.67 |
| 82 | 16.21 | H 99% | 0.83 | 0.57 | 1.45 | 0.95 |
| 83 | 16.32 | H 99% | 1.06 | 0.75 | 0.96 | 0.92 |
| 84 | 16.45 | H 100% | 0.95 | 0.77 | 0.72 | 0.81 |
| 85 | 16.56 | H 100% | 0.48 | −0.11 | 0.99 | 0.46 |
| 86 | 17.05 | H 99% | 1.53 | 1.40 | 1.32 | 1.42 |
| 87 | 17.25 | H 99% | 1.34 | 0.59 | 1.05 | 1.00 |
| 88 | 17.69 | H 99% | 0.54 | 0.32 | 2.07 | 0.98 |
| 89 | 17.79 | H 99% | 0.04 | 0.25 | 1.63 | 0.64 |
| 90 | 18.04 | H 99% | 0.69 | 0.45 | 1.84 | 0.99 |
| 91 | 18.35 | H 98% | 0.24 | 0.48 | 1.17 | 0.63 |
| 92 | 18.78 | H 98% | 0.37 | 0.44 | 0.82 | 0.54 |
| 93 | 18.84 | H 98% | 0.64 | 0.44 | 0.70 | 0.60 |
| 94 | 19.08 | H 99% | 1.25 | 0.79 | 0.18 | 0.74 |
| 95 | 19.32 | H 99% | 0.42 | 0.23 | 1.90 | 0.85 |
| 96 | 19.71 | H 99% | 0.54 | 0.58 | 0.73 | 0.62 |
| 97 | 20.47 | H 100% | 0.87 | 0.51 | 1.00 | 0.80 |
| 98 | 20.76 | H 100% | 0.82 | 0.68 | 0.30 | 0.60 |
| 99 | 22.08 | H 98% | 1.13 | 0.96 | 0.52 | 0.87 |
| 100 | 22.15 | H 98% | 0.65 | 1.09 | 0.26 | 0.67 |
| 101 | 22.24 | H 97% | 0.36 | 0.37 | 0.09 | 0.27 |
| 102 | 22.42 | H 97% | 0.45 | 0.31 | 0.13 | 0.29 |
| 103 | 22.68 | H 99% | 0.80 | 0.45 | 0.41 | 0.55 |
| 104 | 22.80 | H 98% | 0.20 | 0.35 | 0.23 | 0.26 |
| 105 | 22.84 | H 100% | 0.40 | 0.59 | 0.43 | 0.47 |
| 106 | 22.98 | H 99% | 0.40 | 0.37 | 0.20 | 0.32 |
| 107 | 23.12 | H 100% | 0.56 | 0.52 | 0.60 | 0.56 |
| 108 | 23.26 | H 99% | 0.09 | 0.98 | −0.11 | 0.32 |
| 109 | 23.28 | H 99% | 0.27 | 0.45 | 0.20 | 0.30 |
| 110 | 23.59 | H 100% | 1.16 | 0.59 | 0.51 | 0.76 |
| 111 | 24.00 | H 97% | 0.45 | 0.33 | 0.40 | 0.39 |
| 112 | 24.34 | H 100% | 0.78 | 0.01 | 0.23 | 0.34 |
| 113 | 24.39 | H 100% | 0.28 | 0.36 | 0.04 | 0.23 |
| 114 | 24.52 | H 100% | 0.22 | 0.11 | 0.14 | 0.16 |
| 115 | 24.77 | H 98% | 0.22 | 0.46 | 0.35 | 0.34 |
| 116 | 24.94 | H 100% | 0.09 | 0.02 | 0.67 | 0.26 |
| 117 | 25.14 | H 100% | 0.48 | 0.94 | −0.01 | 0.47 |
| 118 | 25.15 | H 99% | 0.56 | 0.38 | 0.26 | 0.40 |
| 119 | 26.29 | H 100% | 0.03 | 0.48 | 0.01 | 0.17 |
| 120 | 27.42 | H 100% | 0.23 | 0.21 | 0.43 | 0.29 |
| 121 | 28.21 | H 100% | 0.29 | 0.37 | 0.24 | 0.30 |
| 122 | 28.56 | H 100% | 0.24 | 0.25 | 0.80 | 0.43 |
| 123 | 30.69 | H 97% | 0.59 | 0.55 | 0.08 | 0.41 |
| 124 | 33.33 | H 97% | 0.77 | 0.42 | 0.12 | 0.44 |
| 125 | 35.52 | H 97% | 0.40 | 0.05 | 0.88 | 0.44 |
| 126 | 35.91 | H 99% | 0.70 | 0.47 | 0.28 | 0.48 |
| 127 | 36.94 | H 99% | 0.58 | 0.54 | 0.73 | 0.61 |
| 128 | 40.94 | H 100% | 0.41 | 0.26 | 0.50 | 0.39 |
| 129 | 41.16 | H 96% | 0.30 | 0.06 | 0.27 | 0.21 |
| 130 | 41.79 | H 96% | 0.62 | 0.56 | 0.20 | 0.46 |
| 131 | 42.46 | H 96% | 0.09 | 0.34 | 0.23 | 0.22 |
| 132 | 42.60 | H 96% | 0.63 | 0.40 | 0.67 | 0.57 |
| 133 | 43.32 | H 97% | 0.34 | 0.34 | 0.41 | 0.36 |
| 134 | 43.75 | H 97% | 0.47 | 0.36 | 0.76 | 0.53 |
| 135 | 47.38 | H 100% | 0.42 | 0.56 | 0.12 | 0.36 |
| 136 | 47.99 | H 100% | 0.47 | 0.46 | 0.14 | 0.36 |
| 137 | 50.21 | H 100% | 0.50 | 0.25 | 0.79 | 0.51 |
| 138 | 50.66 | H 100% | 0.13 | 0.48 | 0.12 | 0.24 |
| 139 | 50.96 | H 100% | 0.30 | 0.22 | 0.34 | 0.29 |
| 140 | 53.16 | H 99% | 0.29 | 0.22 | 0.25 | 0.26 |
| 141 | 53.34 | H 99% | 0.59 | 0.23 | 0.23 | 0.35 |
| 142 | 54.18 | H 99% | 0.34 | 0.51 | 0.07 | 0.31 |
| 143 | 54.51 | H 99% | 0.40 | 0.29 | 0.33 | 0.34 |
| 144 | 56.13 | H 100% | 0.33 | 0.27 | 0.22 | 0.27 |

Over the whole mesh, with the branches numbered by frequency at each wave vector:

| Branch | Range (THz) | Mean γ | Its standard deviation | Heat capacity at 300 K (k) | Mostly |
| --- | --- | --- | --- | --- | --- |
| 1 | 0.11 to 0.38 | 7.23 | 3.74 | 1.000 | Cs 97% |
| 2 | 0.13 to 0.61 | 1.16 | 1.13 | 1.000 | Cs 92% |
| 3 | 0.25 to 0.69 | 1.56 | 1.17 | 0.999 | Cs 93% |
| 4 | 0.39 to 0.75 | 0.97 | 0.96 | 0.999 | Cs 94% |
| 5 | 0.59 to 0.80 | 0.83 | 0.69 | 0.999 | Cs 94% |
| 6 | 0.70 to 0.87 | 0.98 | 0.63 | 0.999 | Cs 94% |
| 7 | 0.75 to 0.91 | 0.95 | 0.36 | 0.999 | Cs 95% |
| 8 | 0.80 to 0.94 | 1.08 | 0.37 | 0.998 | Cs 95% |
| 9 | 0.88 to 0.99 | 1.26 | 0.24 | 0.998 | Cs 95% |
| 10 | 0.92 to 1.03 | 1.25 | 0.27 | 0.998 | Cs 95% |
| 11 | 0.98 to 1.06 | 1.40 | 0.31 | 0.998 | Cs 96% |
| 12 | 1.01 to 1.12 | 1.35 | 0.27 | 0.998 | Cs 96% |
| 13 | 1.06 to 1.14 | 1.41 | 0.23 | 0.997 | Cs 96% |
| 14 | 1.09 to 1.18 | 1.41 | 0.23 | 0.997 | Cs 96% |
| 15 | 1.12 to 1.21 | 1.44 | 0.23 | 0.997 | Cs 96% |
| 16 | 1.16 to 1.24 | 1.42 | 0.23 | 0.997 | Cs 96% |
| 17 | 1.20 to 1.27 | 1.37 | 0.23 | 0.997 | Cs 96% |
| 18 | 1.23 to 1.31 | 1.24 | 0.20 | 0.997 | Cs 96% |
| 19 | 1.26 to 1.34 | 1.20 | 0.18 | 0.996 | Cs 96% |
| 20 | 1.30 to 1.38 | 1.24 | 0.17 | 0.996 | Cs 96% |
| 21 | 1.34 to 1.40 | 1.27 | 0.19 | 0.996 | Cs 96% |
| 22 | 1.38 to 1.42 | 1.30 | 0.19 | 0.996 | Cs 96% |
| 23 | 1.40 to 1.48 | 1.26 | 0.19 | 0.996 | Cs 96% |
| 24 | 1.43 to 1.50 | 1.22 | 0.17 | 0.995 | Cs 96% |
| 25 | 1.45 to 1.53 | 1.22 | 0.18 | 0.995 | Cs 96% |
| 26 | 1.49 to 1.55 | 1.20 | 0.15 | 0.995 | Cs 96% |
| 27 | 1.52 to 1.59 | 1.17 | 0.13 | 0.995 | Cs 96% |
| 28 | 1.55 to 1.62 | 1.21 | 0.13 | 0.995 | Cs 96% |
| 29 | 1.59 to 1.65 | 1.13 | 0.11 | 0.994 | Cs 96% |
| 30 | 1.61 to 1.68 | 1.15 | 0.13 | 0.994 | Cs 96% |
| 31 | 1.65 to 1.73 | 1.14 | 0.12 | 0.994 | Cs 96% |
| 32 | 1.69 to 1.76 | 1.13 | 0.14 | 0.994 | Cs 95% |
| 33 | 1.73 to 1.80 | 1.20 | 0.12 | 0.993 | Cs 96% |
| 34 | 1.75 to 1.81 | 1.22 | 0.13 | 0.993 | Cs 96% |
| 35 | 1.79 to 1.85 | 1.22 | 0.11 | 0.993 | Cs 96% |
| 36 | 1.81 to 1.87 | 1.21 | 0.10 | 0.993 | Cs 96% |
| 37 | 1.84 to 1.91 | 1.20 | 0.10 | 0.992 | Cs 96% |
| 38 | 1.88 to 1.95 | 1.16 | 0.09 | 0.992 | Cs 96% |
| 39 | 1.91 to 1.98 | 1.18 | 0.08 | 0.992 | Cs 95% |
| 40 | 1.96 to 2.01 | 1.16 | 0.09 | 0.992 | Cs 96% |
| 41 | 1.98 to 2.04 | 1.18 | 0.10 | 0.991 | Cs 95% |
| 42 | 2.03 to 2.09 | 1.21 | 0.10 | 0.991 | Cs 95% |
| 43 | 2.06 to 2.12 | 1.21 | 0.09 | 0.991 | Cs 95% |
| 44 | 2.10 to 2.15 | 1.29 | 0.11 | 0.990 | Cs 95% |
| 45 | 2.13 to 2.20 | 1.30 | 0.11 | 0.990 | Cs 94% |
| 46 | 2.17 to 2.25 | 1.31 | 0.10 | 0.990 | Cs 93% |
| 47 | 2.24 to 2.30 | 1.27 | 0.15 | 0.989 | Cs 87% |
| 48 | 2.30 to 2.35 | 2.38 | 0.26 | 0.989 | Cs 50% |
| 49 | 2.42 to 2.48 | 1.26 | 0.13 | 0.987 | Cs 89% |
| 50 | 2.54 to 2.56 | 2.16 | 0.10 | 0.986 | Ga 53% |
| 51 | 2.84 to 2.91 | 2.46 | 0.04 | 0.983 | Ga 71% |
| 52 | 3.47 to 3.70 | 1.33 | 0.06 | 0.973 | Fe 67% |
| 53 | 3.65 to 3.79 | 1.58 | 0.08 | 0.971 | Sc 60% |
| 54 | 3.84 to 3.94 | 1.43 | 0.07 | 0.968 | Co 47% |
| 55 | 3.90 to 4.12 | 1.45 | 0.09 | 0.966 | Fe 37% |
| 56 | 4.01 to 4.20 | 1.32 | 0.13 | 0.964 | Fe 38% |
| 57 | 4.21 to 4.33 | 1.23 | 0.08 | 0.962 | Co 37% |
| 58 | 4.34 to 4.44 | 1.00 | 0.10 | 0.960 | Sc 34% |
| 59 | 4.45 to 4.60 | 0.98 | 0.04 | 0.958 | Sc 52% |
| 60 | 4.62 to 4.87 | 0.90 | 0.02 | 0.954 | Co 73% |
| 61 | 6.42 to 6.52 | 1.97 | 0.03 | 0.915 | H 97% |
| 62 | 6.91 to 7.12 | 1.96 | 0.04 | 0.902 | H 98% |
| 63 | 7.42 to 7.61 | 2.55 | 0.02 | 0.888 | H 99% |
| 64 | 8.17 to 8.41 | 1.77 | 0.04 | 0.866 | H 97% |
| 65 | 9.76 to 9.82 | 2.04 | 0.04 | 0.819 | H 99% |
| 66 | 10.65 to 10.73 | 1.01 | 0.03 | 0.788 | H 99% |
| 67 | 10.84 to 10.87 | 1.20 | 0.01 | 0.782 | H 99% |
| 68 | 10.91 to 11.02 | 1.06 | 0.02 | 0.779 | H 98% |
| 69 | 11.07 to 11.70 | 0.66 | 0.08 | 0.761 | H 99% |
| 70 | 11.64 to 12.04 | 0.66 | 0.18 | 0.750 | H 99% |
| 71 | 11.71 to 12.31 | 0.64 | 0.11 | 0.743 | H 99% |
| 72 | 12.26 to 12.52 | 0.63 | 0.04 | 0.729 | H 99% |
| 73 | 12.67 to 13.43 | 0.95 | 0.11 | 0.704 | H 99% |
| 74 | 13.42 to 13.53 | 0.86 | 0.02 | 0.690 | H 100% |
| 75 | 13.57 to 13.63 | 0.71 | 0.03 | 0.684 | H 100% |
| 76 | 13.68 to 13.87 | 0.90 | 0.12 | 0.676 | H 99% |
| 77 | 13.86 to 14.30 | 0.75 | 0.16 | 0.669 | H 99% |
| 78 | 14.19 to 14.93 | 1.04 | 0.07 | 0.646 | H 99% |
| 79 | 15.07 to 15.22 | 0.91 | 0.04 | 0.627 | H 97% |
| 80 | 15.56 to 15.89 | 0.93 | 0.09 | 0.607 | H 99% |
| 81 | 15.75 to 16.12 | 0.76 | 0.10 | 0.598 | H 99% |
| 82 | 16.11 to 16.39 | 1.00 | 0.12 | 0.587 | H 99% |
| 83 | 16.29 to 16.45 | 0.85 | 0.06 | 0.580 | H 100% |
| 84 | 16.44 to 16.58 | 0.80 | 0.13 | 0.577 | H 100% |
| 85 | 16.56 to 16.74 | 0.74 | 0.24 | 0.572 | H 100% |
| 86 | 16.70 to 17.07 | 1.26 | 0.21 | 0.563 | H 99% |
| 87 | 17.15 to 17.51 | 0.95 | 0.10 | 0.546 | H 99% |
| 88 | 17.47 to 17.81 | 0.92 | 0.12 | 0.535 | H 99% |
| 89 | 17.79 to 17.95 | 0.66 | 0.10 | 0.529 | H 99% |
| 90 | 17.99 to 18.31 | 0.85 | 0.12 | 0.517 | H 99% |
| 91 | 18.20 to 18.59 | 0.73 | 0.09 | 0.509 | H 98% |
| 92 | 18.40 to 18.77 | 0.75 | 0.13 | 0.500 | H 98% |
| 93 | 18.70 to 19.00 | 0.67 | 0.08 | 0.493 | H 99% |
| 94 | 18.94 to 19.26 | 0.79 | 0.05 | 0.484 | H 99% |
| 95 | 19.16 to 19.47 | 0.76 | 0.06 | 0.477 | H 99% |
| 96 | 19.57 to 20.29 | 0.54 | 0.04 | 0.457 | H 99% |
| 97 | 20.44 to 20.77 | 0.65 | 0.11 | 0.434 | H 100% |
| 98 | 20.65 to 21.15 | 0.62 | 0.06 | 0.426 | H 100% |
| 99 | 21.98 to 22.08 | 0.63 | 0.14 | 0.389 | H 98% |
| 100 | 22.10 to 22.16 | 0.51 | 0.04 | 0.386 | H 98% |
| 101 | 22.26 to 22.48 | 0.39 | 0.06 | 0.378 | H 98% |
| 102 | 22.43 to 22.78 | 0.47 | 0.08 | 0.371 | H 98% |
| 103 | 22.65 to 22.84 | 0.48 | 0.05 | 0.365 | H 99% |
| 104 | 22.81 to 22.94 | 0.37 | 0.06 | 0.363 | H 99% |
| 105 | 22.84 to 23.10 | 0.36 | 0.06 | 0.360 | H 98% |
| 106 | 22.95 to 23.14 | 0.47 | 0.10 | 0.358 | H 99% |
| 107 | 23.12 to 23.23 | 0.57 | 0.03 | 0.355 | H 99% |
| 108 | 23.24 to 23.26 | 0.33 | 0.02 | 0.352 | H 99% |
| 109 | 23.25 to 23.33 | 0.36 | 0.05 | 0.351 | H 99% |
| 110 | 23.55 to 23.73 | 0.72 | 0.03 | 0.342 | H 100% |
| 111 | 23.99 to 24.00 | 0.39 | 0.01 | 0.331 | H 97% |
| 112 | 24.29 to 24.33 | 0.33 | 0.01 | 0.323 | H 100% |
| 113 | 24.39 to 24.44 | 0.24 | 0.01 | 0.320 | H 100% |
| 114 | 24.51 to 24.56 | 0.14 | 0.01 | 0.316 | H 100% |
| 115 | 24.76 to 24.77 | 0.34 | 0.00 | 0.310 | H 98% |
| 116 | 24.93 to 25.12 | 0.32 | 0.05 | 0.303 | H 100% |
| 117 | 25.14 to 25.17 | 0.45 | 0.01 | 0.300 | H 99% |
| 118 | 25.15 to 25.29 | 0.38 | 0.03 | 0.299 | H 99% |
| 119 | 26.28 to 26.30 | 0.18 | 0.01 | 0.272 | H 100% |
| 120 | 27.42 to 27.42 | 0.30 | 0.01 | 0.246 | H 100% |
| 121 | 28.19 to 28.21 | 0.30 | 0.00 | 0.228 | H 100% |
| 122 | 28.38 to 28.56 | 0.44 | 0.01 | 0.223 | H 100% |
| 123 | 30.70 to 31.23 | 0.39 | 0.01 | 0.176 | H 97% |
| 124 | 33.34 to 33.60 | 0.44 | 0.01 | 0.136 | H 97% |
| 125 | 35.47 to 35.65 | 0.43 | 0.00 | 0.110 | H 97% |
| 126 | 35.89 to 36.04 | 0.48 | 0.01 | 0.105 | H 99% |
| 127 | 36.90 to 36.94 | 0.63 | 0.01 | 0.096 | H 99% |
| 128 | 40.87 to 40.97 | 0.38 | 0.01 | 0.062 | H 100% |
| 129 | 41.06 to 41.35 | 0.22 | 0.01 | 0.060 | H 96% |
| 130 | 41.81 to 42.38 | 0.45 | 0.02 | 0.054 | H 96% |
| 131 | 42.48 to 42.91 | 0.38 | 0.12 | 0.051 | H 96% |
| 132 | 42.60 to 43.07 | 0.42 | 0.11 | 0.050 | H 97% |
| 133 | 43.29 to 43.43 | 0.38 | 0.07 | 0.047 | H 97% |
| 134 | 43.58 to 43.97 | 0.50 | 0.05 | 0.045 | H 97% |
| 135 | 47.27 to 47.41 | 0.35 | 0.00 | 0.030 | H 100% |
| 136 | 47.49 to 47.97 | 0.38 | 0.01 | 0.028 | H 100% |
| 137 | 49.80 to 50.18 | 0.53 | 0.01 | 0.022 | H 100% |
| 138 | 50.65 to 50.69 | 0.25 | 0.00 | 0.020 | H 100% |
| 139 | 50.92 to 50.99 | 0.28 | 0.00 | 0.019 | H 100% |
| 140 | 53.17 to 53.20 | 0.25 | 0.00 | 0.015 | H 99% |
| 141 | 53.33 to 53.38 | 0.35 | 0.00 | 0.014 | H 99% |
| 142 | 54.13 to 54.24 | 0.31 | 0.00 | 0.013 | H 99% |
| 143 | 54.52 to 54.68 | 0.34 | 0.00 | 0.012 | H 99% |
| 144 | 56.11 to 56.14 | 0.28 | 0.00 | 0.010 | H 100% |

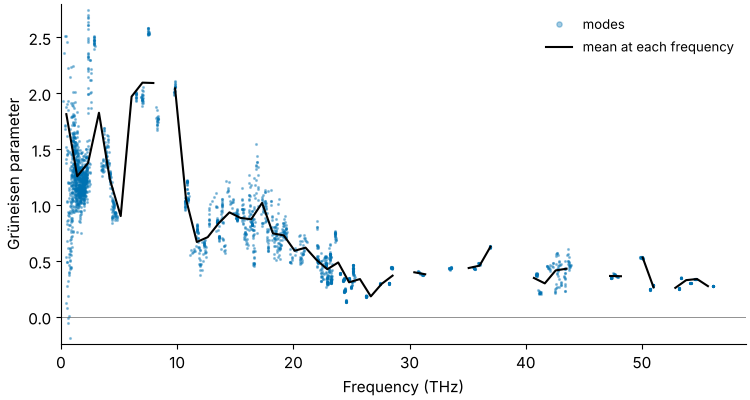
The volume Grüneisen parameters of 2,500 modes of S34 picked at random from the mesh, of which 19 lie outside the plot. A positive one softens as the crystal swells. Modes with a negative one hold 0.5% of the heat capacity at 300 K.

#### Expansion to first order

Warming at a fixed cell builds up a thermal pressure, positive in compression, whose slope with temperature is Σ c·γᵢ/V over the modes, where c is a mode's heat capacity. Letting the cell yield turns that into α = S·Σ c·γ/V. At 300 K, Cv = 1.9337 k per atom and V = 23.061 Å³ per atom, so Cv/V = 1.1577 MPa/K.

| Direction | γ, weighted by heat capacity | Thermal pressure's slope (MPa/K) | α (10⁻⁶/K) |
| --- | --- | --- | --- |
| xx | 1.411 | 1.633 | 75.90 |
| yy | 1.688 | 1.954 | 71.42 |
| zz | 0.506 | 0.586 | −31.10 |
| yz | −0.221 | −0.256 | −37.98 |
| xz | −0.092 | −0.107 | −39.42 |
| xy | 0.378 | 0.438 | 55.04 |

The first three add up to a volume coefficient of 116.2×10⁻⁶/K, and the shears are engineering strains. The tensor's principal values are −36.5, 46.1, 106.7×10⁻⁶/K. Zero-point motion alone swells the static cell by 3.13% in volume. The heat capacity at constant pressure adds T·V·α·C·α, which is 0.1420 k per atom at 300 K.

| T (K) | γ = αBV/Cv | α along a (10⁻⁶/K) | along b | along c | α volume | Volume over the static one (%) | Cp (J/(K mol of atoms)) |
| --- | --- | --- | --- | --- | --- | --- | --- |
| 30 | 1.423 | 58.35 | 29.83 | −11.16 | 48.32 | 3.198 | 5.666 |
| 40 | 1.403 | 61.90 | 33.50 | −6.83 | 58.89 | 3.252 | 7.016 |
| 50 | 1.396 | 64.25 | 36.20 | −3.94 | 66.20 | 3.315 | 7.946 |
| 75 | 1.391 | 67.63 | 41.08 | 0.13 | 77.54 | 3.496 | 9.401 |
| 100 | 1.384 | 69.42 | 44.73 | 2.43 | 84.77 | 3.699 | 10.395 |
| 125 | 1.369 | 70.57 | 47.62 | 4.30 | 90.48 | 3.918 | 11.293 |
| 150 | 1.346 | 71.46 | 49.92 | 6.09 | 95.47 | 4.151 | 12.191 |
| 200 | 1.292 | 73.07 | 53.31 | 9.42 | 103.98 | 4.650 | 13.996 |
| 250 | 1.240 | 74.59 | 55.67 | 12.17 | 110.81 | 5.188 | 15.710 |
| 300 | 1.196 | 75.95 | 57.41 | 14.31 | 116.22 | 5.756 | 17.258 |

Under 30 K the mesh is too coarse for the few modes that count. By 350 K the strain from warming has passed 1.7% in the mean or 3% in one direction, and a theory of first order gives no value.

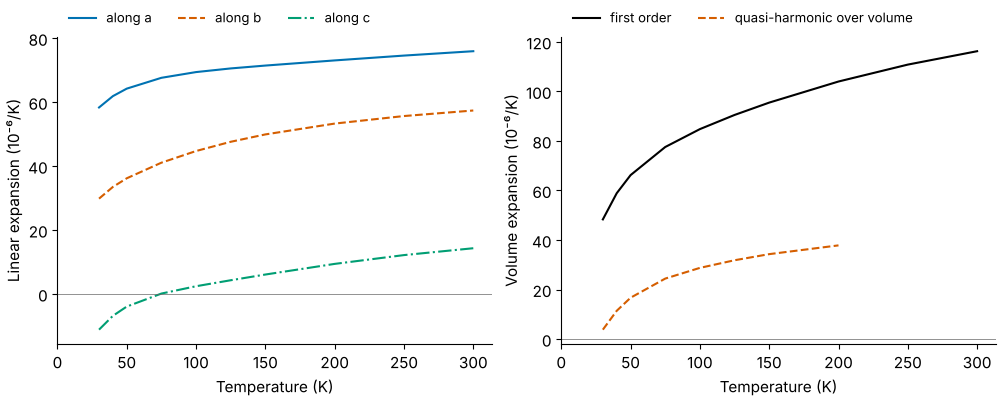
The coefficients of thermal expansion of S34, along the conventional cell's axes to first order (left) and of its volume (right). The first-order curves end before the strain from warming passes 1.7% in the mean or 3% in one direction. The quasi-harmonic curve ends where its least free energy leaves the volumes in the fit, or at 1,000 K.

#### The quasi-harmonic approximation over volume

At each of these volumes the cell's shape and the atoms were relaxed in the static potential, and the phonons were calculated again. Energies are in meV per atom, the static one being measured from the static minimum.

| Change (%) | Volume (Å³/atom) | Static energy | Static pressure (GPa) | Lowest mode (THz) | Mean (THz) | Phonons' free energy at 0 K | 300 K | 600 K | 900 K | In the fit |
| --- | --- | --- | --- | --- | --- | --- | --- | --- | --- | --- |
| −3.5 | 22.254 | 1.14 | 0.471 | 0.11 | 15.880 | 98.51 | 48.86 | −55.86 | −193.33 | yes |
| −2.0 | 22.600 | 0.36 | 0.257 | 0.11 | 15.748 | 97.69 | 47.49 | −58.07 | −196.45 | yes |
| −1.0 | 22.831 | 0.09 | 0.124 | 0.11 | 15.659 | 97.14 | 46.54 | −59.61 | −198.64 | yes |
| 0.0 | 23.061 | 0.00 | 0.000 | 0.11 | 15.571 | 96.59 | 45.58 | −61.19 | −200.89 | yes |
| 1.0 | 23.292 | 0.08 | −0.115 | 0.10 | 15.486 | 96.07 | 44.57 | −62.86 | −203.28 | yes |
| 2.0 | 23.523 | 0.33 | −0.224 | 0.11 | 15.407 | 95.58 | 43.86 | −63.97 | −204.82 | yes |
| 3.5 | 23.869 | 0.98 | −0.378 | 0.11 | 15.295 | 94.88 | 43.05 | −65.14 | −206.41 | yes |
| 5.0 | 24.215 | 1.95 | −0.520 | 0.10 | 15.175 | 94.14 | 41.54 | −67.68 | −210.07 | no |
| 7.0 | 24.676 | 3.68 | −0.674 | 0.11 | 15.047 | 93.35 | 39.84 | −70.59 | −214.26 | no |
| 9.5 | 25.252 | 5.56 | −0.801 | 0.09 | 14.910 | 92.49 | 38.49 | −72.72 | −217.25 | no |

Modes that are imaginary or under 0.1 THz are left out of the sums, and take their entropy with them. So the fit uses the longest run of volumes round the static one in which a real lowest mode keeps a third of its frequency, the share that is left out changes by under 0.05%, the cell relaxed, and the results lie on smooth curves.

The static energy is fitted by a third-order Birch–Murnaghan curve, which gives the calculated pressures within 0.01 GPa, and the phonons' free energy by a parabola, which misses it at 300 K by at most 0.146 meV per atom. Their sum F is least at the equilibrium volume. There B = V·∂²F/∂V², α = (∂s/∂V)/B with s the entropy, and Cp = Cv + T·V·B·α².

| T (K) | Volume (Å³/atom) | B (GPa) | α volume (10⁻⁶/K) | The same to first order | Cp (J/(K mol of atoms)) |
| --- | --- | --- | --- | --- | --- |
| 0 | 23.7564 | 11.4 | 0.0 | 0.0 | 0.000 |
| 50 | 23.7572 | 11.8 | 16.7 | 66.2 | 7.974 |
| 75 | 23.7697 | 12.1 | 24.4 | 77.5 | 9.338 |
| 100 | 23.7855 | 12.3 | 28.7 | 84.8 | 10.255 |
| 125 | 23.8036 | 12.6 | 31.8 | 90.5 | 11.080 |
| 150 | 23.8234 | 12.9 | 34.3 | 95.5 | 11.901 |
| 200 | 23.8666 | 13.4 | 37.8 | 104.0 | 13.530 |

By 250 K the least free energy has left the volumes in the fit, and no value is given.

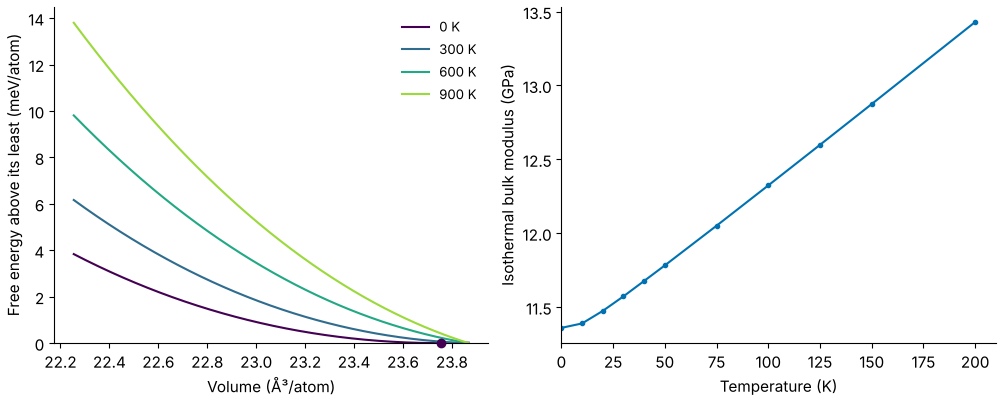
The fitted quasi-harmonic free energy of S34 against volume, each curve measured from its own lowest value, with a dot on each minimum that lies inside the range (left). The bulk modulus is the curvature at the minimum (right).

#### Error bars

The first-order calculation was repeated with a supercell of 144 atoms, a mesh of 6×4×4 and strains of ±1.0%. Its lowest mode is 0.13 THz. At 300 K the two runs give the following.

| Run | α along a (10⁻⁶/K) | along b | along c | α volume | γ = αBV/Cv | Static B (GPa) | Cp (J/(K mol of atoms)) | Entropy (J/(K mol of atoms)) |
| --- | --- | --- | --- | --- | --- | --- | --- | --- |
| Main | 75.95 | 57.41 | 14.31 | 116.22 | 1.20 | 11.91 | 17.26 | 27.47 |
| Repeated | 57.31 | 62.18 | 28.79 | 123.88 | 1.28 | 11.96 | 17.25 | 27.52 |

The route over volume ends at 200 K, so the two theories' difference there is carried to 300 K in proportion to the temperature.

| Value | Source | Arithmetic | Change |
| --- | --- | --- | --- |
| Volume expansion, first order (10⁻⁶/K) | supercell, mesh and strain | 123.88 − 116.22 | 7.66 |
| Volume expansion, first order (10⁻⁶/K) | the two theories | (37.83 − 103.98) × 300/200 | −99.22 |
| Grüneisen parameter, αBV/Cv | supercell, mesh and strain | 1.28 − 1.20 | 0.08 |
| Grüneisen parameter, αBV/Cv | the two theories | −99.22 × 0.0103, which is BV/Cv in 10⁶ K | −1.02 |
| Cp (J/(K mol of atoms)) | supercell, mesh and strain | 17.25 − 17.26 | −0.01 |
| Cp (J/(K mol of atoms)) | the expansion's bar | 2 × 99.52/189.30 × 1.18, which is Cp − Cv; 189.30 is the sum of the principal expansions without their signs | 1.24 |
| Vibrational entropy (J/(K mol of atoms)) | supercell, mesh and strain | 27.52 − 27.47 | 0.05 |
| Static bulk modulus (GPa) | supercell, mesh and strain | 11.96 − 11.91 | 0.05 |

A value's bar is the root of the sum of the squares of its changes, and at least one in the last place that is printed.

### The polymorph's values

| At 300 K | Value | Error bar | The bar covers |
| --- | --- | --- | --- |
| Volume expansion, first order (10⁻⁶/K) | 116.2 | ±99.5 | supercell, mesh and strain; the two theories |
| Grüneisen parameter, αBV/Cv | 1.20 | ±1.02 | supercell, mesh and strain; the two theories |
| Cp (J/(K mol of atoms)) | 17.26 | ±1.24 | supercell, mesh and strain; the expansion's bar |
| Vibrational entropy (J/(K mol of atoms)) | 27.47 | ±0.05 | supercell, mesh and strain |
| Static bulk modulus (GPa) | 11.9 | ±0.1 | supercell, mesh and strain |
| Cp (J/(g K)) | 0.347 | ±0.025 | supercell, mesh and strain; the expansion's bar |
| Debye temperature of the hot limit, from the mean square frequency (K) | 1354 | not calculated | nothing |

The linear expansion of S34 at 300 K, to first order and in 10⁻⁶/K, is:

| Run | Along a | Along b | Along c | Least principal value | Middle | Greatest |
| --- | --- | --- | --- | --- | --- | --- |
| Main | 76.0 | 57.4 | 14.3 | −36.5 | 46.1 | 106.7 |
| Repeated with other settings | 57.3 | 62.2 | 28.8 | −29.5 | 50.9 | 102.4 |

As a test, six supercells were drawn from the harmonic phonons' own distribution of displacements, with zero-point motion. This is the rms force that the harmonic constants miss in them, as a share of the whole, at the first of 100, 300 and 600 K where it passes 40%. A large share need not shift an element's mean frequency much.

| T (K) | All atoms of S34 | H | Sc | Fe | Co | Ga | Cs |
| --- | --- | --- | --- | --- | --- | --- | --- |
| 100 | 38% | 38% | 33% | 36% | 34% | 44% | 44% |
| 300 | 44% | 45% | 40% | 42% | 38% | 46% | 47% |

No bar covers anharmonicity beyond the quasi-harmonic level or the functional's error. Even at 100 K the two routes give 84.8 and 28.7 × 10⁻⁶/K for S34, so their difference may be partly numerical. The potential has no spins, so magnetic order, its heat capacity and its coupling to the lattice are left out. In S34 44% of the rms force at 300 K isn't harmonic, so its values at that temperature and above are rough. For Ga in S34 44% of the rms force isn't harmonic at 100 K, so that element's motion is rough from there. No separate long-range electric term is added to the phonons, so the splitting of longitudinal from transverse optical modes is missing at Γ and rough near it. Values above room temperature assume that the phase survives.

The quasi-harmonic bulk modulus rises on warming here, which is suspect. The scan over volume keeps the shape of least static energy at each volume, and not that of least free energy. In another structure, where that was tested by freeing all six strains, it had left the expansion above 300 K too low. So the quasi-harmonic values are rough, most of all when hot.

## Powder patterns and thermal motion of polymorph S34

DFT here is VASP in r²SCAN+rVV10.

The phonons here are calculated in the learned interatomic potential that was used for the structure search.

A powder pattern is how a laboratory would recognise the phase. The lines' places follow from the cell by Bragg's law, λ = 2d sin θ, and their strengths from the structure factor F = Σ f·exp(−2π² g·U·g)·exp(2πi g·r), summed over the atoms. Here g is the reciprocal vector of length 1/d, r an atom's place, U its tensor of mean square displacements, and f its scattering strength. For X-rays f starts at the atomic number and falls with sin θ/λ, and for neutrons it's a fixed length, which doesn't grow with the atomic number. Both come from standard tables for neutral, natural atoms. The wavelength is set to λ = 1.5406 Å (copper Kα₁) throughout.

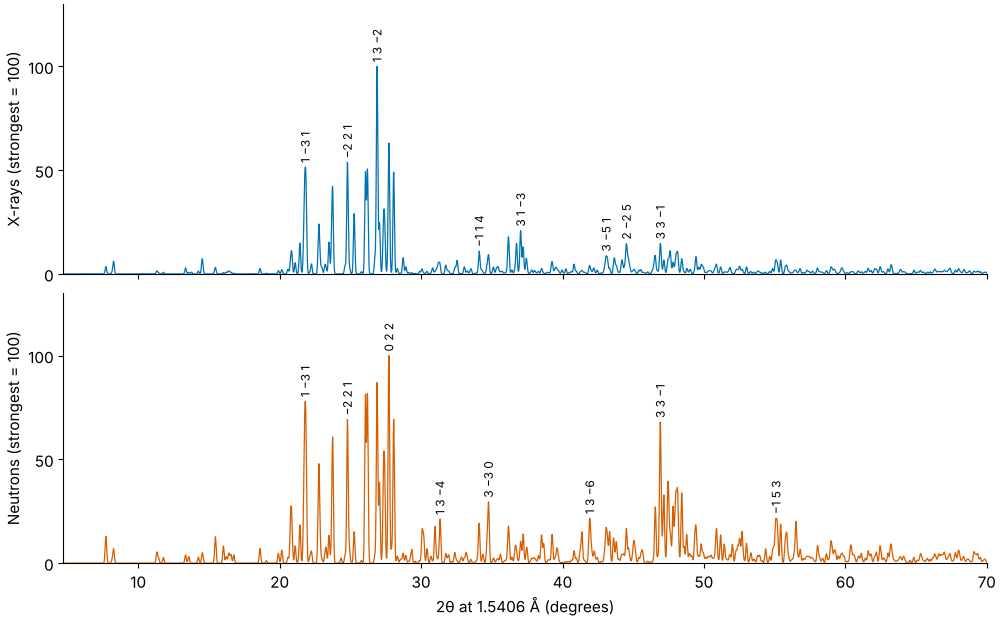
The calculated powder pattern of S34, for X-rays (top) and neutrons (bottom). Lines are given a full width of 0.12°, and some strong peaks are labelled, in the conventional cell of S34, by the reflection that adds the most at their top.

### Polymorph S34

DFT's static cell, in P1, has a = 8.171, b = 12.319 and c = 13.029 Å, with α = 114.3°, β = 96.6° and γ = 105.7°. The thermal strain comes from the learned potential's phonons in twelve strained cells. To first order it is the elastic compliance times Σ E·γ/V, where E is a mode's energy with its zero-point part, γ its Grüneisen tensor and V the volume. At 300 K that gives 3.06%, 2.47% and 1.17% along a, b and c. The cell then has a = 8.421, b = 12.623 and c = 13.183 Å, with α = 115.2°, β = 97.8° and γ = 104.9°, which is 5.8% larger in volume. The fractional coordinates are left as DFT's.

#### Thermal motion

An atom of mass m has U = Σ E·e·e*/(m·ω²), averaged over the mesh's wave vectors and summed over the branches, where E is a mode's energy with its zero-point part and e the atom's part of its eigenvector. These come from the learned potential's harmonic phonons, on a mesh of 8×6×6. A finite mesh misses a little of the longest waves' motion. At 300 K the distinct sites have the following, in Å², with B = 8π²U for the mean.

| Element and Wyckoff letter | x | y | z | Least U | Middle | Greatest | Mean U | B |
| --- | --- | --- | --- | --- | --- | --- | --- | --- |
| H a | 0.1815 | 0.5157 | 0.1680 | 0.0363 | 0.0735 | 0.1275 | 0.0791 | 6.24 |
| H a | 0.2838 | 0.4252 | 0.2991 | 0.0428 | 0.0937 | 0.1360 | 0.0908 | 7.17 |
| H a | 0.3201 | 0.3454 | 0.0864 | 0.0387 | 0.0818 | 0.2065 | 0.1090 | 8.61 |
| H a | 0.2997 | 0.8336 | 0.4077 | 0.0500 | 0.0544 | 0.0648 | 0.0564 | 4.45 |
| H a | 0.7780 | 0.9317 | 0.2902 | 0.0353 | 0.0465 | 0.0748 | 0.0522 | 4.12 |
| H a | 0.8913 | 0.9002 | 0.1377 | 0.0327 | 0.0440 | 0.0806 | 0.0524 | 4.14 |
| H a | 0.7134 | 0.7409 | 0.1425 | 0.0305 | 0.0434 | 0.0809 | 0.0516 | 4.07 |
| H a | 0.6889 | 0.9955 | 0.1590 | 0.0329 | 0.0454 | 0.0495 | 0.0426 | 3.36 |
| H a | 0.6320 | 0.8011 | 0.0188 | 0.0360 | 0.0504 | 0.0529 | 0.0464 | 3.66 |
| H a | 0.5060 | 0.8247 | 0.1644 | 0.0337 | 0.0443 | 0.0495 | 0.0425 | 3.36 |
| H a | 0.7726 | 0.5379 | 0.2206 | 0.0551 | 0.0869 | 0.2260 | 0.1227 | 9.68 |
| H a | 0.8278 | 0.3397 | 0.4054 | 0.0497 | 0.0567 | 0.0706 | 0.0590 | 4.66 |
| H a | 0.0081 | 0.2850 | 0.1225 | 0.0371 | 0.0843 | 0.1866 | 0.1027 | 8.11 |
| H a | 0.2763 | 0.0910 | 0.1406 | 0.0499 | 0.0761 | 0.2376 | 0.1212 | 9.57 |
| H a | 0.8150 | 0.7530 | 0.5413 | 0.0315 | 0.0541 | 0.0705 | 0.0521 | 4.11 |
| H a | 0.7352 | 0.7573 | 0.7023 | 0.0335 | 0.0430 | 0.0702 | 0.0489 | 3.86 |
| H a | 0.9135 | 0.9429 | 0.7057 | 0.0357 | 0.0459 | 0.0652 | 0.0489 | 3.86 |
| H a | 0.0763 | 0.5700 | 0.9155 | 0.0470 | 0.0568 | 0.0930 | 0.0656 | 5.18 |
| H a | 0.5504 | 0.3640 | 0.8480 | 0.0405 | 0.0542 | 0.1113 | 0.0687 | 5.42 |
| H a | 0.6740 | 0.3515 | 0.6574 | 0.0370 | 0.0686 | 0.0957 | 0.0671 | 5.30 |
| H a | 0.4462 | 0.1315 | 0.6568 | 0.0346 | 0.0713 | 0.0877 | 0.0645 | 5.10 |
| H a | 0.3115 | 0.2365 | 0.5163 | 0.0361 | 0.0780 | 0.0924 | 0.0688 | 5.44 |
| H a | 0.1945 | 0.2609 | 0.7208 | 0.0430 | 0.0508 | 0.0834 | 0.0591 | 4.66 |
| H a | 0.4318 | 0.4741 | 0.7161 | 0.0369 | 0.0444 | 0.0897 | 0.0570 | 4.50 |
| H a | 0.5995 | 0.0812 | 0.9054 | 0.0446 | 0.0537 | 0.0729 | 0.0571 | 4.51 |
| H a | 0.0316 | 0.8505 | 0.8050 | 0.0305 | 0.0544 | 0.0640 | 0.0497 | 3.92 |
| H a | 0.1148 | 0.8500 | 0.6517 | 0.0326 | 0.0548 | 0.0582 | 0.0485 | 3.83 |
| H a | 0.9341 | 0.6650 | 0.6520 | 0.0329 | 0.0530 | 0.0587 | 0.0482 | 3.80 |
| Sc a | 0.4336 | 0.3001 | 0.6825 | 0.0225 | 0.0236 | 0.0342 | 0.0268 | 2.11 |
| Fe a | 0.9240 | 0.8023 | 0.6752 | 0.0206 | 0.0223 | 0.0256 | 0.0228 | 1.80 |
| Co a | 0.7017 | 0.8666 | 0.1529 | 0.0205 | 0.0222 | 0.0328 | 0.0251 | 1.99 |
| Ga a | 0.1982 | 0.3902 | 0.1684 | 0.0281 | 0.0343 | 0.0359 | 0.0328 | 2.59 |
| Cs a | 0.0466 | 0.1666 | 0.3064 | 0.0265 | 0.0331 | 0.0466 | 0.0354 | 2.79 |
| Cs a | 0.8801 | 0.9983 | 0.9733 | 0.0267 | 0.0289 | 0.0467 | 0.0341 | 2.69 |
| Cs a | 0.0492 | 0.7225 | 0.1682 | 0.0264 | 0.0335 | 0.0817 | 0.0472 | 3.73 |
| Cs a | 0.3363 | 0.8628 | 0.9656 | 0.0281 | 0.0430 | 0.0643 | 0.0451 | 3.56 |
| Cs a | 0.5733 | 0.7108 | 0.3219 | 0.0281 | 0.0325 | 0.0498 | 0.0368 | 2.90 |
| Cs a | 0.4055 | 0.5420 | 0.9875 | 0.0289 | 0.0296 | 0.0531 | 0.0372 | 2.94 |
| Cs a | 0.6305 | 0.2634 | 0.1591 | 0.0317 | 0.0419 | 0.0599 | 0.0445 | 3.51 |
| Cs a | 0.8530 | 0.2921 | 0.8624 | 0.0375 | 0.0434 | 0.3453 | 0.1420 | 11.21 |
| Cs a | 0.7890 | 0.6469 | 0.8580 | 0.0280 | 0.0286 | 0.0329 | 0.0299 | 2.36 |
| Cs a | 0.5853 | 0.4827 | 0.5065 | 0.0302 | 0.0363 | 0.0550 | 0.0405 | 3.20 |
| Cs a | 0.5184 | 0.8969 | 0.6502 | 0.0288 | 0.0344 | 0.0727 | 0.0453 | 3.58 |
| Cs a | 0.5218 | 0.0716 | 0.3620 | 0.0331 | 0.0447 | 0.0659 | 0.0479 | 3.78 |
| Cs a | 0.2691 | 0.1184 | 0.8555 | 0.0284 | 0.0341 | 0.0516 | 0.0380 | 3.00 |
| Cs a | 0.0571 | 0.9751 | 0.5086 | 0.0282 | 0.0324 | 0.0438 | 0.0348 | 2.75 |
| Cs a | 0.0545 | 0.4476 | 0.6531 | 0.0280 | 0.0383 | 0.0626 | 0.0430 | 3.39 |
| Cs a | 0.0460 | 0.6045 | 0.4233 | 0.0327 | 0.0344 | 0.0866 | 0.0512 | 4.04 |

| T (K) | Mean U of H | Mean U of Sc | Mean U of Fe | Mean U of Co | Mean U of Ga | Mean U of Cs |
| --- | --- | --- | --- | --- | --- | --- |
| 0 | 0.0284 | 0.0033 | 0.0028 | 0.0027 | 0.0035 | 0.0031 |
| 100 | 0.0374 | 0.0096 | 0.0082 | 0.0089 | 0.0114 | 0.0160 |
| 200 | 0.0504 | 0.0181 | 0.0154 | 0.0169 | 0.0220 | 0.0315 |
| 300 | 0.0655 | 0.0268 | 0.0228 | 0.0251 | 0.0328 | 0.0471 |
| 400 | 0.0816 | 0.0355 | 0.0303 | 0.0334 | 0.0436 | 0.0627 |
| 600 | 0.1155 | 0.0531 | 0.0453 | 0.0500 | 0.0652 | 0.0940 |
| 900 | 0.1682 | 0.0795 | 0.0678 | 0.0749 | 0.0978 | 0.1409 |

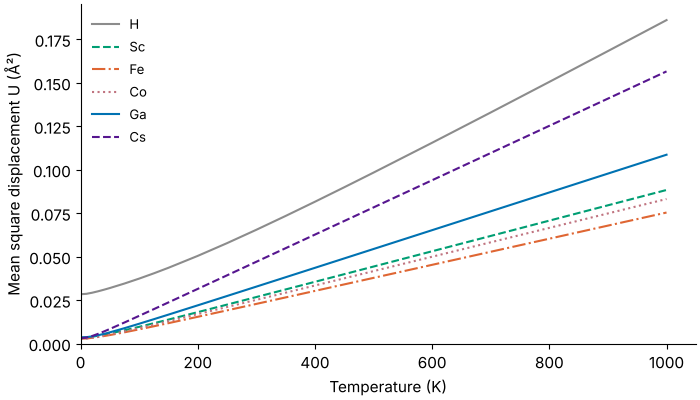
The harmonic mean square displacement along one direction in S34, averaged over directions and over each element's atoms. What remains at 0 K is zero-point motion.

#### The strongest X-ray line, worked through

For 1 3 −2, d = 3.3130 Å, so 2θ = 26.89° and sin θ/λ = 0.1509 per Å. Each element's sum is over its atoms in the calculated cell of 48, and holds their phases and thermal factors.

| Element | f (electrons) | Sum, real part | Imaginary part |
| --- | --- | --- | --- |
| H | 0.71 | 1.324 | 1.368 |
| Sc | 16.62 | 0.935 | −0.185 |
| Fe | 21.79 | 0.953 | −0.116 |
| Co | 22.86 | 0.961 | −0.026 |
| Ga | 26.73 | 0.929 | 0.190 |
| Cs | 47.23 | 13.628 | −0.499 |

Adding f times each sum gives |F| = 728.1 electrons. The line's strength is |F|² times the number of equivalent reflections, 2, times the Lorentz and polarisation factor (1 + cos²2θ)/(sin²θ·cos θ) = 34.1. Neutrons have the same form without the factor 1 + cos²2θ.

#### Lines

From 2θ = 3.1° to 70°, 492 distinct reflections reach 1% of the strongest for X-rays or for neutrons. These are the 150 strongest. Reflections that overlap are listed apart.

| h k l | d (Å) | 2θ (°) | Equivalents | X-ray F (electrons) | X-ray strength (strongest = 100) | Neutron F (fm) | Neutron strength (strongest = 100) |
| --- | --- | --- | --- | --- | --- | --- | --- |
| 0 0 1 | 11.4531 | 7.71 | 2 | 39.3 | 3.7 | 11.6 | 15.9 |
| 0 1 0 | 10.6986 | 8.26 | 2 | 55.1 | 6.4 | 9.0 | 8.4 |
| 1 0 0 | 7.8124 | 11.32 | 2 | 37.2 | 1.5 | 10.7 | 6.4 |
| 1 −1 1 | 6.6273 | 13.35 | 2 | 62.1 | 3.1 | 11.1 | 4.9 |
| 0 2 −1 | 6.0991 | 14.51 | 2 | 84.6 | 4.8 | 9.9 | 3.3 |
| 0 0 2 | 5.7266 | 15.46 | 2 | 72.1 | 3.1 | 22.1 | 14.6 |
| 1 −2 1 | 5.5269 | 16.02 | 2 | 35.9 | 0.7 | 19.1 | 10.1 |
| 1 0 −2 | 5.3958 | 16.42 | 2 | 40.5 | 0.9 | 13.0 | 4.5 |
| 0 2 0 | 5.3493 | 16.56 | 2 | 41.5 | 0.9 | 13.7 | 4.9 |
| 1 1 −2 | 5.2857 | 16.76 | 2 | 27.8 | 0.4 | 13.8 | 4.9 |
| 1 −1 2 | 4.7640 | 18.61 | 2 | 82.1 | 2.7 | 20.5 | 8.7 |
| −1 1 2 | 4.4555 | 19.91 | 2 | 68.3 | 1.6 | 17.8 | 5.8 |
| −1 2 1 | 4.4030 | 20.15 | 2 | 79.8 | 2.2 | 20.8 | 7.7 |
| 1 2 −2 | 4.2752 | 20.76 | 2 | 103.0 | 3.4 | 28.2 | 13.4 |
| 0 1 2 | 4.2672 | 20.80 | 2 | 119.3 | 4.6 | 30.1 | 15.2 |
| 1 1 1 | 4.2543 | 20.86 | 2 | 160.9 | 8.3 | 33.6 | 18.7 |
| 0 2 −3 | 4.2073 | 21.10 | 2 | 135.4 | 5.7 | 25.1 | 10.2 |
| 0 2 1 | 4.1430 | 21.43 | 2 | 227.5 | 15.7 | 37.9 | 22.7 |
| 1 1 −3 | 4.0893 | 21.72 | 2 | 235.1 | 16.3 | 45.3 | 31.5 |
| 1 −3 1 | 4.0764 | 21.78 | 2 | 346.4 | 35.2 | 62.7 | 60.0 |
| −2 1 1 | 4.0684 | 21.83 | 2 | 46.1 | 0.6 | 20.7 | 6.5 |
| 2 0 −1 | 4.0612 | 21.87 | 2 | 357.2 | 37.1 | 62.2 | 58.7 |
| 0 3 −1 | 3.9929 | 22.25 | 2 | 134.7 | 5.1 | 21.9 | 7.0 |
| 2 0 0 | 3.9062 | 22.75 | 2 | 214.8 | 12.4 | 44.7 | 28.0 |
| 1 −3 2 | 3.8989 | 22.79 | 2 | 231.8 | 14.4 | 49.5 | 34.3 |
| 1 0 −3 | 3.8867 | 22.86 | 2 | 132.3 | 4.6 | 25.3 | 8.9 |
| 0 0 3 | 3.8177 | 23.28 | 2 | 102.2 | 2.7 | 24.7 | 8.2 |
| 1 −3 0 | 3.7845 | 23.49 | 2 | 249.8 | 15.6 | 30.9 | 12.6 |
| 2 0 −2 | 3.7538 | 23.68 | 2 | 229.5 | 13.0 | 24.7 | 7.9 |
| 2 −2 1 | 3.7434 | 23.75 | 2 | 391.6 | 37.6 | 73.7 | 70.3 |
| 0 3 −3 | 3.6121 | 24.63 | 2 | 135.3 | 4.2 | 19.5 | 4.6 |
| −2 2 1 | 3.5881 | 24.79 | 2 | 503.1 | 56.7 | 84.2 | 84.4 |
| 2 1 −1 | 3.5733 | 24.90 | 2 | 89.9 | 1.8 | 21.4 | 5.4 |
| 1 −1 3 | 3.5224 | 25.26 | 2 | 355.4 | 27.2 | 37.0 | 15.7 |
| 2 0 1 | 3.4161 | 26.06 | 2 | 503.9 | 51.2 | 95.3 | 98.3 |
| 1 −3 3 | 3.3975 | 26.21 | 2 | 513.8 | 52.6 | 96.1 | 98.8 |
| −1 1 3 | 3.3320 | 26.73 | 2 | 188.2 | 6.8 | 19.3 | 3.9 |
| 2 −2 2 | 3.3136 | 26.88 | 2 | 130.8 | 3.2 | 22.4 | 5.1 |
| 1 3 −2 | 3.3130 | 26.89 | 2 | 728.1 | 100.0 | 99.1 | 100.0 |
| 1 1 2 | 3.2927 | 27.06 | 2 | 371.8 | 25.7 | 68.7 | 47.6 |
| 0 2 −4 | 3.2587 | 27.35 | 2 | 354.3 | 22.8 | 67.8 | 45.3 |
| −1 3 1 | 3.2494 | 27.43 | 2 | 348.6 | 22.0 | 67.5 | 44.8 |
| 2 0 −3 | 3.2182 | 27.70 | 2 | 351.8 | 21.9 | 68.2 | 44.8 |
| 0 2 2 | 3.2138 | 27.74 | 2 | 525.8 | 48.8 | 94.7 | 86.2 |
| 1 3 −1 | 3.1938 | 27.91 | 2 | 9.8 | 0.0 | 25.9 | 6.4 |
| 1 1 −4 | 3.1773 | 28.06 | 2 | 538.9 | 50.0 | 93.0 | 81.3 |
| −2 2 2 | 3.1053 | 28.73 | 2 | 198.4 | 6.5 | 23.2 | 4.8 |
| 1 −4 1 | 3.0847 | 28.92 | 2 | 148.9 | 3.6 | 22.9 | 4.7 |
| 2 2 −2 | 3.0411 | 29.35 | 2 | 59.7 | 0.6 | 29.1 | 7.3 |
| 2 2 −1 | 2.9685 | 30.08 | 2 | 70.4 | 0.7 | 45.3 | 16.9 |
| 0 4 −3 | 2.9583 | 30.19 | 2 | 56.1 | 0.5 | 42.5 | 14.8 |
| 0 4 −1 | 2.9357 | 30.42 | 2 | 76.7 | 0.9 | 30.6 | 7.6 |
| 1 3 0 | 2.8842 | 30.98 | 2 | 91.7 | 1.2 | 52.5 | 21.5 |
| 0 0 4 | 2.8633 | 31.21 | 2 | 189.0 | 4.9 | 14.9 | 1.7 |
| 1 3 −4 | 2.8514 | 31.35 | 2 | 114.2 | 1.8 | 56.0 | 23.9 |
| 2 −2 3 | 2.8168 | 31.74 | 2 | 182.6 | 4.4 | 27.3 | 5.5 |
| −3 1 1 | 2.7986 | 31.95 | 2 | 100.9 | 1.3 | 24.9 | 4.6 |
| 1 −1 4 | 2.7484 | 32.55 | 2 | 229.3 | 6.6 | 12.0 | 1.0 |
| 2 0 −4 | 2.6979 | 33.18 | 2 | 57.4 | 0.4 | 29.2 | 5.8 |
| 1 1 3 | 2.6310 | 34.05 | 2 | 66.8 | 0.5 | 26.4 | 4.6 |
| −2 2 3 | 2.6263 | 34.11 | 2 | 141.5 | 2.3 | 51.1 | 17.0 |
| −1 1 4 | 2.6260 | 34.12 | 2 | 240.6 | 6.6 | 15.9 | 1.6 |
| 0 2 −5 | 2.6074 | 34.37 | 2 | 74.1 | 0.6 | 28.2 | 5.1 |
| 3 −1 1 | 2.5856 | 34.67 | 2 | 170.2 | 3.2 | 41.0 | 10.7 |
| 2 −4 3 | 2.5801 | 34.74 | 2 | 172.0 | 3.2 | 36.8 | 8.5 |
| 3 −3 0 | 2.5776 | 34.78 | 2 | 243.2 | 6.4 | 63.0 | 24.9 |
| 1 3 1 | 2.5187 | 35.62 | 2 | 67.0 | 0.5 | 27.6 | 4.6 |
| 3 1 −1 | 2.4817 | 36.17 | 2 | 299.5 | 8.9 | 38.2 | 8.6 |
| 1 −5 3 | 2.4802 | 36.19 | 2 | 290.8 | 8.4 | 35.1 | 7.2 |
| −3 3 1 | 2.4779 | 36.22 | 2 | 115.2 | 1.3 | 31.2 | 5.7 |
| −3 1 3 | 2.4488 | 36.67 | 2 | 158.9 | 2.4 | 37.9 | 8.2 |
| 1 −5 1 | 2.4435 | 36.75 | 2 | 393.0 | 14.9 | 31.9 | 5.8 |
| 2 2 1 | 2.4259 | 37.03 | 2 | 282.5 | 7.6 | 30.6 | 5.3 |
| 3 1 −3 | 2.4248 | 37.04 | 2 | 383.8 | 13.9 | 34.1 | 6.5 |
| 3 −3 2 | 2.4145 | 37.21 | 2 | 335.1 | 10.5 | 44.1 | 10.8 |
| 2 0 3 | 2.4130 | 37.23 | 2 | 158.8 | 2.4 | 31.7 | 5.6 |
| 0 4 −5 | 2.4008 | 37.43 | 2 | 264.4 | 6.5 | 27.3 | 4.1 |
| 1 −3 5 | 2.3968 | 37.49 | 2 | 155.2 | 2.2 | 34.0 | 6.3 |
| 3 −1 2 | 2.3351 | 38.52 | 2 | 77.9 | 0.5 | 49.6 | 12.8 |
| 2 −4 4 | 2.3266 | 38.67 | 2 | 65.3 | 0.4 | 46.9 | 11.4 |
| −1 3 3 | 2.2928 | 39.26 | 2 | 135.7 | 1.5 | 48.7 | 11.9 |
| 2 0 −5 | 2.2735 | 39.61 | 2 | 120.2 | 1.2 | 39.2 | 7.6 |
| 1 5 −3 | 2.1877 | 41.23 | 2 | 9.2 | 0.0 | 31.5 | 4.6 |
| 1 3 2 | 2.1806 | 41.37 | 2 | 124.9 | 1.2 | 62.3 | 17.8 |
| −1 1 5 | 2.1556 | 41.87 | 2 | 109.5 | 0.9 | 34.4 | 5.3 |
| 1 3 −6 | 2.1523 | 41.94 | 2 | 121.6 | 1.1 | 63.1 | 17.8 |
| 2 4 −4 | 2.1376 | 42.24 | 2 | 34.7 | 0.1 | 33.8 | 5.0 |
| 3 −5 1 | 2.0984 | 43.07 | 2 | 317.2 | 6.8 | 59.3 | 15.0 |
| −4 2 1 | 2.0935 | 43.18 | 2 | 315.9 | 6.7 | 50.8 | 11.0 |
| 3 −5 2 | 2.0871 | 43.32 | 2 | 157.6 | 1.7 | 50.2 | 10.6 |
| 4 −2 0 | 2.0855 | 43.35 | 2 | 134.5 | 1.2 | 44.2 | 8.2 |
| 3 −1 3 | 2.0740 | 43.60 | 2 | 208.0 | 2.8 | 58.0 | 14.1 |
| 2 −4 5 | 2.0650 | 43.80 | 2 | 204.1 | 2.7 | 52.3 | 11.4 |
| 2 −2 5 | 2.0341 | 44.51 | 2 | 359.2 | 8.1 | 56.5 | 12.9 |
| 0 6 −3 | 2.0330 | 44.53 | 2 | 240.1 | 3.6 | 39.4 | 6.3 |
| 3 3 −3 | 2.0274 | 44.66 | 2 | 258.6 | 4.2 | 36.9 | 5.5 |
| 3 −5 3 | 2.0111 | 45.04 | 2 | 100.7 | 0.6 | 37.2 | 5.5 |
| 0 6 −4 | 2.0071 | 45.14 | 2 | 138.5 | 1.2 | 41.4 | 6.7 |
| 3 −3 4 | 1.9860 | 45.64 | 2 | 32.7 | 0.1 | 41.9 | 6.8 |
| −2 4 3 | 1.9489 | 46.56 | 2 | 300.5 | 5.1 | 92.4 | 31.9 |
| −3 1 5 | 1.9359 | 46.89 | 2 | 301.5 | 5.1 | 96.2 | 34.1 |
| 3 3 −1 | 1.9354 | 46.91 | 2 | 329.5 | 6.1 | 94.8 | 33.1 |
| 4 −4 0 | 1.9332 | 46.96 | 2 | 333.3 | 6.2 | 87.1 | 27.9 |
| 4 −4 1 | 1.9285 | 47.09 | 2 | 36.8 | 0.1 | 42.0 | 6.5 |
| 0 6 −5 | 1.9253 | 47.17 | 2 | 343.2 | 6.5 | 97.5 | 34.7 |
| 2 4 0 | 1.9156 | 47.42 | 2 | 243.5 | 3.2 | 83.0 | 24.9 |
| −2 2 5 | 1.9130 | 47.49 | 2 | 318.5 | 5.5 | 97.4 | 34.2 |
| 0 0 6 | 1.9089 | 47.60 | 2 | 376.5 | 7.6 | 51.6 | 9.6 |
| 0 6 −1 | 1.9066 | 47.66 | 2 | 225.7 | 2.7 | 47.5 | 8.1 |
| 1 5 0 | 1.9007 | 47.82 | 2 | 330.0 | 5.8 | 96.1 | 33.0 |
| 1 5 −6 | 1.8955 | 47.96 | 2 | 214.9 | 2.4 | 73.8 | 19.4 |
| 4 −2 2 | 1.8927 | 48.03 | 2 | 372.8 | 7.3 | 90.7 | 29.1 |
| 3 −5 4 | 1.8892 | 48.13 | 2 | 361.2 | 6.9 | 89.8 | 28.5 |
| 3 3 −5 | 1.8878 | 48.16 | 2 | 237.7 | 3.0 | 57.7 | 11.7 |
| 2 4 −6 | 1.8781 | 48.43 | 2 | 355.6 | 6.6 | 106.1 | 39.3 |
| 4 −4 2 | 1.8717 | 48.60 | 2 | 113.7 | 0.7 | 46.5 | 7.5 |
| 2 2 3 | 1.8655 | 48.78 | 2 | 152.9 | 1.2 | 62.1 | 13.3 |
| 0 4 −7 | 1.8452 | 49.35 | 2 | 175.7 | 1.5 | 61.3 | 12.7 |
| 1 1 5 | 1.8422 | 49.43 | 2 | 278.0 | 3.8 | 56.9 | 10.9 |
| 0 2 −7 | 1.8298 | 49.79 | 2 | 275.6 | 3.7 | 55.2 | 10.2 |
| −1 1 6 | 1.8238 | 49.97 | 2 | 227.4 | 2.5 | 37.1 | 4.6 |
| −4 4 2 | 1.7940 | 50.85 | 2 | 183.5 | 1.6 | 43.9 | 6.2 |
| −3 5 2 | 1.7924 | 50.90 | 2 | 256.0 | 3.0 | 67.9 | 14.8 |
| −4 2 4 | 1.7835 | 51.18 | 2 | 268.2 | 3.3 | 67.8 | 14.6 |
| 4 −4 3 | 1.7754 | 51.43 | 2 | 47.8 | 0.1 | 53.6 | 9.1 |
| 2 4 1 | 1.7567 | 52.02 | 2 | 70.2 | 0.2 | 57.0 | 10.1 |
| 4 −2 3 | 1.7497 | 52.24 | 2 | 155.2 | 1.1 | 41.4 | 5.3 |
| 3 −5 5 | 1.7451 | 52.39 | 2 | 161.5 | 1.1 | 47.0 | 6.8 |
| 3 1 3 | 1.7410 | 52.52 | 2 | 282.5 | 3.4 | 53.0 | 8.6 |
| 1 5 −7 | 1.7357 | 52.69 | 2 | 83.1 | 0.3 | 67.3 | 13.8 |
| 1 −5 7 | 1.7260 | 53.01 | 2 | 279.5 | 3.3 | 52.4 | 8.3 |
| 3 3 1 | 1.6864 | 54.36 | 2 | 100.5 | 0.4 | 51.7 | 7.7 |
| 3 −7 2 | 1.6725 | 54.85 | 2 | 256.2 | 2.6 | 44.3 | 5.6 |
| 0 6 −7 | 1.6699 | 54.94 | 2 | 90.7 | 0.3 | 47.9 | 6.5 |
| −5 1 2 | 1.6669 | 55.05 | 2 | 271.8 | 2.9 | 51.1 | 7.4 |
| −2 2 6 | 1.6660 | 55.08 | 2 | 92.4 | 0.3 | 45.8 | 5.9 |
| −1 5 3 | 1.6660 | 55.08 | 2 | 247.7 | 2.4 | 50.6 | 7.2 |
| 1 3 4 | 1.6635 | 55.17 | 2 | 300.5 | 3.5 | 73.8 | 15.3 |
| 4 −4 4 | 1.6568 | 55.41 | 2 | 79.8 | 0.2 | 50.3 | 7.1 |
| 2 6 −4 | 1.6565 | 55.42 | 2 | 378.6 | 5.5 | 45.8 | 5.9 |
| 3 1 −7 | 1.6474 | 55.75 | 2 | 256.4 | 2.5 | 41.8 | 4.8 |
| 1 3 −8 | 1.6446 | 55.86 | 2 | 288.6 | 3.1 | 69.6 | 13.4 |
| 5 −3 1 | 1.6272 | 56.51 | 2 | 111.8 | 0.5 | 63.3 | 10.9 |
| 4 −6 3 | 1.6271 | 56.51 | 2 | 103.9 | 0.4 | 58.7 | 9.4 |
| 3 −3 6 | 1.5880 | 58.03 | 2 | 169.6 | 1.0 | 54.8 | 7.8 |
| 2 −8 3 | 1.5650 | 58.97 | 2 | 195.1 | 1.3 | 47.2 | 5.7 |
| 4 2 1 | 1.5567 | 59.32 | 2 | 146.6 | 0.7 | 42.6 | 4.6 |
| 4 −4 5 | 1.5311 | 60.41 | 2 | 143.1 | 0.6 | 50.9 | 6.3 |
| 5 1 0 | 1.4739 | 63.02 | 2 | 275.6 | 2.2 | 44.6 | 4.6 |
| −2 2 7 | 1.4704 | 63.19 | 2 | 163.3 | 0.8 | 47.1 | 5.1 |

### Limits

As a test, six supercells were drawn from the harmonic phonons' own distribution of displacements, with zero-point motion. This is the rms force that the harmonic constants miss in them, as a share of the whole, at the first of 100, 300 and 600 K where it passes 40%. A large share need not shift an element's mean frequency much.

| T (K) | All atoms of S34 | H | Sc | Fe | Co | Ga | Cs |
| --- | --- | --- | --- | --- | --- | --- | --- |
| 100 | 38% | 38% | 33% | 36% | 34% | 44% | 44% |
| 300 | 44% | 45% | 40% | 42% | 38% | 46% | 47% |

Texture, absorption, anomalous scattering and diffuse scattering are left out. The neutron pattern is the nuclei's alone, with no magnetic lines. In S34 44% of the rms force at 300 K isn't harmonic, so its values at that temperature and above are rough. For Ga in S34 44% of the rms force isn't harmonic at 100 K, so that element's motion is rough from there. No separate long-range electric term is added to the phonons, so the splitting of longitudinal from transverse optical modes is missing at Γ and rough near it. Ordinary hydrogen gives neutrons a large incoherent background, and the deuteride's strengths would differ. Fluorescence from Co and Fe would raise the background at this wavelength (copper Kα₁).
